# Simulated properties of Na4MnSiPt2Pb4CSeF36, polymorph S163

The nominal charges in Na4MnSiPt2Pb4CSeF36 are Na +1, Mn +4, Si +4, Pt +4, Pb +2, C +4, Se +4 and F -1. A structure search gave the polymorphs and their orderings their names. “The learned potential” is the interatomic potential of that search. These logs supplement a report on the compound, whose other calculations supply the inputs that aren't derived here.

S163, an ordered state, as relaxed in r²SCAN+rVV10 with no U, in fractional coordinates:
P1; a 9.164, b 9.626, c 9.669, α 119.5, β 99.9, γ 99.9
Na 0.581 0.395 0.174
Na 0.735 0.286 0.493
Na 0.561 0.873 0.361
Na 0.610 0.651 0.934
Mn 0.431 0.945 0.058
Si 0.645 0.279 0.788
Pt 0.454 0.563 0.483
Pt 0.921 0.900 0.400
Pb 0.026 0.694 0.858
Pb 0.283 0.933 0.663
Pb 0.285 0.143 0.414
Pb 0.818 0.994 0.841
C 0.201 0.396 0.949
Se 0.983 0.405 0.336
F 0.813 0.777 0.889
F 0.162 0.504 0.076
F 0.702 0.431 0.749
F 0.643 0.135 0.595
F 0.586 0.125 0.824
F 0.635 0.424 0.972
F 0.354 0.429 0.988
F 0.044 0.889 0.793
F 0.340 0.339 0.298
F 0.269 0.638 0.494
F 0.521 0.089 0.281
F 0.425 0.115 0.030
F 0.320 0.794 0.842
F 0.438 0.772 0.084
F 0.634 0.483 0.462
F 0.565 0.794 0.663
F 0.081 0.295 0.421
F 0.341 0.921 0.434
F 0.106 0.082 0.575
F 0.029 0.905 0.245
F 0.741 0.726 0.224
F 0.807 0.896 0.552
F 0.844 0.461 0.230
F 0.011 0.265 0.142
F 0.808 0.042 0.376
F 0.039 0.762 0.434
F 0.487 0.619 0.321
F 0.424 0.499 0.640
F 0.933 0.509 0.560
F 0.818 0.245 0.276
F 0.243 0.944 0.104
F 0.610 0.942 0.011
F 0.451 0.251 0.707
F 0.830 0.296 0.864
F 0.152 0.407 0.819
F 0.139 0.241 0.910
Na has 5 to 8 F at 2.23–2.60 Å (uncounted ones from 2.68); Mn has 6 F at 1.78–1.85 Å; Si has 6 F at 1.67–1.73 Å; Pt has 6 F at 1.92–1.97 Å; Pb has 4 to 8 F at 2.24–2.78 Å (uncounted ones from 2.76); Se has 5 F at 1.74–2.06 Å; C has 4 F at 1.32–1.33 Å.
By those neighbours, the Na polyhedra share corners, edges and faces with one another and form sheets; no two Mn share an anion; no two Si share an anion; no two Pt share an anion; the Pb polyhedra share corners and edges with one another and form sheets; no two Se share an anion; no two C share an anion. All the bonds between cations and anions together form isolated groups and a three-dimensional network.

A calculation below may use another cell or other axes, or relax the structure again.

## Thermal expansion and heat capacity of polymorph S163

The phonons here are calculated in the learned interatomic potential that was used for the structure search.

A harmonic crystal doesn't expand. A real one does because its frequencies change with strain, so that straining it can lower the phonons' free energy at the cost of some elastic energy. Two routes are taken. The first expands to first order about the static structure, which gives every direction. The second finds the least of the free energy over several volumes, which also gives the bulk modulus against temperature, but it keeps the static shape of the cell at each volume. Neither includes the change of frequency that the phonons' own amplitudes bring.

### Polymorph S163

The structure (P1, 50 atoms) was taken from DFT and relaxed again in the learned potential, since phonons need a structure at rest in the forces that are used. Its volume went from 13.960 to 14.215 Å³ per atom, a change of 1.8%, and the furthest that an atom moved within the cell was 0.117 Å. The conventional cell is then a = 9.210, b = 9.709 and c = 9.748 Å, with α = 120.1°, β = 99.8° and γ = 99.4°.

The force constants come from moving each of the 50 atoms of the primitive cell by ±0.02 Å along three axes, in a supercell of 2850 atoms whose shortest repeat is 36.5 Å. On a mesh of 6×6×8 wave vectors, which avoids Γ, the frequencies reach 39.24 THz and average 9.18 THz. The lowest is 0.04 THz, so none is imaginary.

The mesh's modes are spread as follows, per atom of the crystal. Each mode is divided among the elements by their shares of its kinetic energy.

| Frequency (THz) | All | C | F | Na | Si | Mn | Se | Pt | Pb |
| --- | --- | --- | --- | --- | --- | --- | --- | --- | --- |
| 0.00 to 1.31 | 0.1826 | 0.0025 | 0.0795 | 0.0067 | 0.0012 | 0.0023 | 0.0060 | 0.0227 | 0.0617 |
| 1.31 to 2.62 | 0.4072 | 0.0044 | 0.2092 | 0.0275 | 0.0031 | 0.0077 | 0.0102 | 0.0381 | 0.1069 |
| 2.62 to 3.92 | 0.3519 | 0.0012 | 0.2377 | 0.0245 | 0.0050 | 0.0069 | 0.0099 | 0.0142 | 0.0527 |
| 3.92 to 5.23 | 0.2042 | 0.0001 | 0.1081 | 0.0760 | 0.0017 | 0.0024 | 0.0022 | 0.0045 | 0.0091 |
| 5.23 to 6.54 | 0.1932 | 0.0000 | 0.1254 | 0.0608 | 0.0006 | 0.0008 | 0.0013 | 0.0015 | 0.0029 |
| 6.54 to 7.85 | 0.2576 | 0.0000 | 0.2296 | 0.0220 | 0.0003 | 0.0004 | 0.0013 | 0.0026 | 0.0015 |
| 7.85 to 9.16 | 0.2824 | 0.0000 | 0.2472 | 0.0173 | 0.0004 | 0.0012 | 0.0040 | 0.0108 | 0.0016 |
| 9.16 to 10.46 | 0.1782 | 0.0000 | 0.1562 | 0.0026 | 0.0002 | 0.0081 | 0.0058 | 0.0031 | 0.0020 |
| 10.46 to 11.77 | 0.0335 | 0.0000 | 0.0297 | 0.0003 | 0.0001 | 0.0021 | 0.0007 | 0.0001 | 0.0006 |
| 11.77 to 13.08 | 0.1092 | 0.0000 | 0.1009 | 0.0013 | 0.0004 | 0.0001 | 0.0058 | 0.0001 | 0.0006 |
| 13.08 to 14.39 | 0.0754 | 0.0000 | 0.0713 | 0.0001 | 0.0024 | 0.0002 | 0.0014 | 0.0001 | 0.0001 |
| 14.39 to 15.70 | 0.1246 | 0.0000 | 0.1127 | 0.0004 | 0.0081 | 0.0012 | 0.0017 | 0.0004 | 0.0001 |
| 15.70 to 17.00 | 0.0742 | 0.0000 | 0.0647 | 0.0001 | 0.0000 | 0.0005 | 0.0025 | 0.0064 | 0.0000 |
| 17.00 to 18.31 | 0.1431 | 0.0000 | 0.1275 | 0.0001 | 0.0001 | 0.0038 | 0.0020 | 0.0093 | 0.0001 |
| 18.31 to 19.62 | 0.1889 | 0.0047 | 0.1591 | 0.0002 | 0.0005 | 0.0169 | 0.0015 | 0.0059 | 0.0001 |
| 19.62 to 20.93 | 0.0339 | 0.0000 | 0.0278 | 0.0001 | 0.0006 | 0.0051 | 0.0001 | 0.0003 | 0.0000 |
| 20.93 to 22.24 | 0.0317 | 0.0000 | 0.0206 | 0.0000 | 0.0073 | 0.0001 | 0.0035 | 0.0001 | 0.0000 |
| 22.24 to 23.54 | 0.0283 | 0.0000 | 0.0117 | 0.0000 | 0.0163 | 0.0001 | 0.0001 | 0.0000 | 0.0000 |
| 23.54 to 24.85 | 0.0200 | 0.0000 | 0.0080 | 0.0000 | 0.0118 | 0.0000 | 0.0000 | 0.0000 | 0.0000 |
| 27.47 to 28.78 | 0.0200 | 0.0000 | 0.0200 | 0.0000 | 0.0000 | 0.0000 | 0.0000 | 0.0000 | 0.0000 |
| 37.93 to 39.24 | 0.0600 | 0.0470 | 0.0130 | 0.0000 | 0.0000 | 0.0000 | 0.0000 | 0.0000 | 0.0000 |

#### Heat capacity and entropy

With x = hν/kT, a mode adds k·x²eˣ/(eˣ − 1)² to the heat capacity, k[x/(eˣ − 1) − ln(1 − e⁻ˣ)] to the entropy, and hν/2 + kT ln(1 − e⁻ˣ) to the free energy. These are averaged over the mesh, and given per atom. The mean square frequency is 141.32 THz², which corresponds to a Debye temperature of (h/k)·√(5⟨ν²⟩/3) = 737 K.

| T (K) | Free energy (meV) | Energy (meV) | Entropy (k) | Cv (k) | Cv (J/(g K)) |
| --- | --- | --- | --- | --- | --- |
| 0 | 56.93 | 56.93 | 0.0000 | 0.0000 | 0.0000 |
| 30 | 56.72 | 57.34 | 0.2430 | 0.4133 | 0.0792 |
| 40 | 56.45 | 57.77 | 0.3856 | 0.5834 | 0.1118 |
| 50 | 56.05 | 58.34 | 0.5325 | 0.7360 | 0.1411 |
| 75 | 54.51 | 60.30 | 0.8954 | 1.0658 | 0.2043 |
| 100 | 52.21 | 62.90 | 1.2407 | 1.3395 | 0.2567 |
| 125 | 49.18 | 66.04 | 1.5648 | 1.5674 | 0.3004 |
| 150 | 45.48 | 69.62 | 1.8680 | 1.7587 | 0.3371 |
| 200 | 36.22 | 77.88 | 2.4172 | 2.0568 | 0.3942 |
| 250 | 24.74 | 87.23 | 2.9003 | 2.2701 | 0.4351 |
| 300 | 11.31 | 97.36 | 3.3286 | 2.4240 | 0.4646 |
| 350 | −3.87 | 108.06 | 3.7111 | 2.5366 | 0.4862 |
| 400 | −20.62 | 119.17 | 4.0556 | 2.6208 | 0.5023 |
| 450 | −38.78 | 130.61 | 4.3682 | 2.6849 | 0.5146 |
| 500 | −58.22 | 142.29 | 4.6537 | 2.7346 | 0.5242 |
| 600 | −100.56 | 166.18 | 5.1590 | 2.8052 | 0.5377 |
| 700 | −146.94 | 190.57 | 5.5952 | 2.8515 | 0.5466 |
| 800 | −196.84 | 215.29 | 5.9781 | 2.8834 | 0.5527 |
| 900 | −249.85 | 240.24 | 6.3191 | 2.9061 | 0.5570 |
| 1000 | −305.65 | 265.36 | 6.6262 | 2.9229 | 0.5603 |

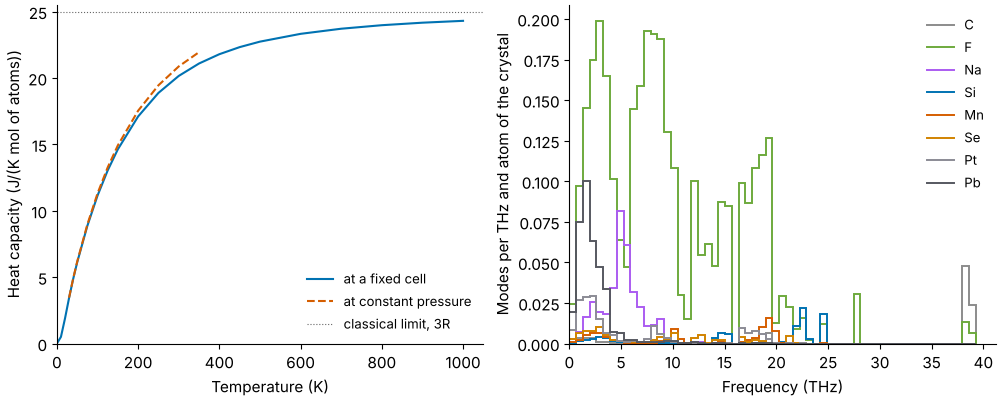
The lattice's heat capacity in S163 (left), and the density of the phonons from which it comes, divided among the elements by their shares of each mode's kinetic energy (right). The curve at constant pressure ends before the strain from warming passes 1.7% in the mean or 3% in one direction.

#### Stiffness

The cell was strained by ±0.6% in each of the six Voigt directions, with shears as engineering strains, and its atoms were relaxed each time. x, y and z are the Cartesian axes in which the conventional cell's unit vectors are a = (1.000, 0.000, 0.001), b = (−0.163, −0.987, 0.000), c = (−0.170, 0.536, −0.827). Stresses are in GPa, and positive in tension.

| Strain | xx | yy | zz | yz | xz | xy | Energy (meV/atom) | Largest shift (Å) |
| --- | --- | --- | --- | --- | --- | --- | --- | --- |
| +xx | 0.239 | 0.121 | 0.141 | 0.017 | −0.019 | 0.011 | 0.064 | 0.035 |
| −xx | −0.249 | −0.130 | −0.151 | −0.015 | 0.020 | −0.010 | 0.066 | 0.042 |
| +yy | 0.124 | 0.216 | 0.122 | −0.010 | 0.011 | 0.033 | 0.058 | 0.051 |
| −yy | −0.128 | −0.234 | −0.129 | 0.009 | −0.008 | −0.037 | 0.061 | 0.050 |
| +zz | 0.143 | 0.128 | 0.214 | 0.015 | 0.028 | 0.001 | 0.058 | 0.055 |
| −zz | −0.151 | −0.127 | −0.227 | −0.014 | −0.024 | 0.009 | 0.060 | 0.038 |
| +yz | 0.016 | −0.011 | 0.013 | 0.060 | −0.004 | 0.002 | 0.016 | 0.017 |
| −yz | −0.017 | 0.009 | −0.014 | −0.059 | 0.005 | −0.004 | 0.016 | 0.020 |
| +xz | −0.020 | 0.010 | 0.024 | −0.005 | 0.052 | −0.010 | 0.014 | 0.023 |
| −xz | 0.019 | −0.010 | −0.026 | 0.005 | −0.051 | 0.010 | 0.014 | 0.025 |
| +xy | 0.010 | 0.035 | −0.010 | 0.004 | −0.009 | 0.062 | 0.016 | 0.026 |
| −xy | −0.011 | −0.035 | 0.003 | −0.002 | 0.011 | −0.061 | 0.016 | 0.030 |

Each column of the stiffness is the difference between two such stresses over 0.012. So C₁₁ = (0.239 − (−0.249))/0.012 = 40.7 GPa. Making the matrix symmetric and giving it the relaxed structure's symmetry changes no entry by more than 0.2 GPa.

| C (GPa) | xx | yy | zz | yz | xz | xy |
| --- | --- | --- | --- | --- | --- | --- |
| xx | 40.7 | 20.9 | 24.4 | 2.7 | −3.2 | 1.7 |
| yy | 20.9 | 37.5 | 21.0 | −1.6 | 1.6 | 5.8 |
| zz | 24.4 | 21.0 | 36.7 | 2.3 | 4.2 | −0.8 |
| yz | 2.7 | −1.6 | 2.3 | 9.9 | −0.8 | 0.5 |
| xz | −3.2 | 1.6 | 4.2 | −0.8 | 8.6 | −1.6 |
| xy | 1.7 | 5.8 | −0.8 | 0.5 | −1.6 | 10.2 |

Its least eigenvalue is 5.2 GPa, so it resists every strain. Its inverse is the compliance S, and one over the sum of S's upper left nine entries is the static bulk modulus under even pressure, 26.3 GPa.

#### Grüneisen parameters

The force constants were calculated again in each of the twelve strained cells. A mode with eigenvector e and angular frequency ω then has γᵢ = −⟨e|∂D/∂εᵢ|e⟩/(2ω²) = −∂ln ω/∂εᵢ, where D is the dynamical matrix, and its volume parameter is the mean of γ along x, y and z. The optical modes at Γ are these. Modes within 0.005 THz share their mean. No separate long-range electric term is added to the phonons, so the splitting of longitudinal from transverse optical modes is missing at Γ and rough near it.

| Mode | THz | Mostly | γ xx | γ yy | γ zz | γ volume |
| --- | --- | --- | --- | --- | --- | --- |
| 4 | 0.65 | F 45% | −1.40 | −7.83 | 25.40 | 5.39 |
| 5 | 0.79 | F 54% | −2.48 | −2.47 | 19.01 | 4.69 |
| 6 | 1.02 | F 65% | 0.91 | 5.93 | −0.28 | 2.19 |
| 7 | 1.10 | F 67% | 4.71 | 1.93 | −0.70 | 1.98 |
| 8 | 1.22 | Pb 55% | 2.95 | 1.11 | 3.54 | 2.54 |
| 9 | 1.29 | Pb 49% | 3.28 | 2.89 | −0.11 | 2.02 |
| 10 | 1.33 | F 44% | 2.22 | 2.48 | 0.67 | 1.79 |
| 11 | 1.39 | F 70% | 2.46 | 2.38 | 0.13 | 1.65 |
| 12 | 1.46 | F 50% | 1.64 | 1.82 | 2.07 | 1.84 |
| 13 | 1.55 | F 40% | 1.56 | 3.63 | −0.26 | 1.64 |
| 14 | 1.58 | F 48% | 1.93 | 2.25 | 2.64 | 2.27 |
| 15 | 1.61 | Pb 45% | 3.64 | 2.13 | 0.84 | 2.21 |
| 16 | 1.71 | F 39% | 2.94 | 1.85 | 1.47 | 2.09 |
| 17 | 1.74 | F 39% | 2.70 | 0.46 | 4.69 | 2.62 |
| 18 | 1.78 | F 56% | 1.56 | 3.15 | 1.04 | 1.92 |
| 19 | 1.89 | F 48% | 1.95 | 1.83 | 1.27 | 1.68 |
| 20 | 1.99 | F 43% | 1.37 | 1.16 | 1.19 | 1.24 |
| 21 | 2.01 | F 79% | 0.66 | 3.08 | 0.72 | 1.49 |
| 22 | 2.07 | F 40% | 1.43 | 0.48 | 2.93 | 1.61 |
| 23 | 2.10 | F 44% | 2.44 | 1.43 | 1.22 | 1.70 |
| 24 | 2.20 | F 53% | 3.15 | 1.03 | 2.69 | 2.29 |
| 25 | 2.25 | F 66% | 1.28 | 1.18 | 0.41 | 0.96 |
| 26 | 2.35 | F 57% | 2.76 | 1.58 | 1.23 | 1.86 |
| 27 | 2.45 | F 54% | 0.89 | 1.44 | 2.60 | 1.64 |
| 28 | 2.49 | F 59% | 1.09 | 1.76 | 1.20 | 1.35 |
| 29 | 2.57 | F 55% | 1.36 | 0.81 | 0.79 | 0.99 |
| 30 | 2.66 | F 65% | 1.45 | 2.26 | 1.18 | 1.63 |
| 31 | 2.68 | F 47% | 1.74 | 1.37 | 0.36 | 1.16 |
| 32 | 2.72 | F 72% | 3.14 | 3.64 | 1.36 | 2.72 |
| 33 | 2.74 | F 76% | 0.73 | 1.92 | 0.96 | 1.20 |
| 34 | 2.83 | F 69% | 1.80 | 1.14 | 0.46 | 1.13 |
| 35 | 2.94 | F 70% | 2.57 | 2.11 | 0.34 | 1.67 |
| 36 | 3.01 | F 50% | 1.64 | 2.57 | 1.73 | 1.98 |
| 37 | 3.03 | F 78% | 1.99 | 1.57 | 0.81 | 1.45 |
| 38 | 3.06 | F 56% | 1.98 | 1.36 | 0.64 | 1.33 |
| 39 | 3.21 | F 66% | 1.75 | 1.41 | 0.77 | 1.31 |
| 40 | 3.29 | F 61% | 1.90 | 2.28 | 0.83 | 1.67 |
| 41 | 3.33 | F 64% | 2.14 | 1.56 | 1.79 | 1.83 |
| 42 | 3.38 | F 73% | 1.51 | 1.02 | 2.38 | 1.64 |
| 43 | 3.49 | F 71% | 1.14 | 1.59 | 1.75 | 1.49 |
| 44 | 3.60 | F 72% | 0.56 | 0.78 | 1.74 | 1.02 |
| 45 | 3.65 | F 72% | 1.22 | 1.42 | 2.46 | 1.70 |
| 46 | 3.73 | F 81% | 1.22 | 0.76 | 0.91 | 0.96 |
| 47 | 3.81 | F 69% | 1.45 | 1.22 | 1.22 | 1.30 |
| 48 | 3.93 | F 74% | 1.45 | 2.23 | 1.09 | 1.59 |
| 49 | 4.02 | F 75% | 1.67 | 0.97 | 0.84 | 1.16 |
| 50 | 4.17 | F 70% | 2.20 | 1.43 | 0.89 | 1.51 |
| 51 | 4.41 | Na 54% | 1.26 | 2.41 | 0.98 | 1.55 |
| 52 | 4.48 | F 84% | 1.02 | 1.06 | 1.17 | 1.08 |
| 53 | 4.61 | Na 51% | 0.66 | 1.73 | 2.66 | 1.68 |
| 54 | 4.63 | Na 51% | 0.20 | 2.43 | 1.48 | 1.37 |
| 55 | 4.93 | Na 56% | 1.29 | 1.68 | 1.69 | 1.55 |
| 56 | 4.99 | Na 53% | 1.50 | 1.46 | 0.92 | 1.29 |
| 57 | 5.19 | Na 55% | 1.47 | 1.31 | 0.33 | 1.04 |
| 58 | 5.22 | Na 57% | 1.04 | 2.45 | 0.95 | 1.48 |
| 59 | 5.51 | Na 65% | 1.59 | 1.89 | 1.09 | 1.53 |
| 60 | 5.68 | F 57% | 1.00 | 0.98 | 0.68 | 0.89 |
| 61 | 5.75 | Na 51% | 1.16 | 1.49 | 1.12 | 1.26 |
| 62 | 5.98 | F 55% | 1.14 | 1.48 | 1.36 | 1.33 |
| 63 | 6.06 | F 89% | 0.68 | 0.58 | 1.34 | 0.87 |
| 64 | 6.11 | F 71% | 0.26 | 0.90 | 1.23 | 0.80 |
| 65 | 6.31 | F 87% | 1.04 | 0.54 | 0.27 | 0.62 |
| 66 | 6.43 | F 72% | 0.75 | 0.77 | 0.52 | 0.68 |
| 67 | 6.45 | F 93% | 1.05 | 0.84 | 0.73 | 0.87 |
| 68 | 6.59 | F 74% | 0.88 | 0.62 | 0.59 | 0.70 |
| 69 | 6.72 | F 97% | 0.46 | 0.24 | 0.68 | 0.46 |
| 70 | 6.83 | F 88% | 0.88 | 0.66 | 0.39 | 0.64 |
| 71 | 6.96 | F 84% | 0.91 | 0.68 | 1.39 | 0.99 |
| 72 | 6.99 | F 80% | 0.77 | 0.76 | 0.39 | 0.64 |
| 73 | 7.11 | F 94% | 0.55 | 0.36 | 0.48 | 0.46 |
| 74 | 7.25 | F 91% | 0.71 | 0.59 | 0.17 | 0.49 |
| 75 | 7.31 | F 95% | 0.88 | 0.53 | 0.49 | 0.63 |
| 76 | 7.41 | F 92% | 0.58 | 0.63 | 0.54 | 0.58 |
| 77 | 7.43 | F 92% | 0.80 | 0.61 | 0.56 | 0.66 |
| 78 | 7.54 | F 96% | 0.54 | 0.39 | 0.12 | 0.35 |
| 79 | 7.59 | F 94% | 0.48 | 0.42 | 0.36 | 0.42 |
| 80 | 7.72 | F 92% | 0.68 | 0.44 | 0.45 | 0.52 |
| 81 | 7.92 | F 72% | 0.51 | 0.48 | 0.81 | 0.60 |
| 82 | 8.00 | F 85% | 0.35 | 0.45 | 0.24 | 0.35 |
| 83 | 8.06 | F 96% | 0.37 | 0.40 | 0.18 | 0.32 |
| 84 | 8.12 | F 87% | 0.29 | 0.80 | 0.76 | 0.62 |
| 85 | 8.22 | F 90% | 0.39 | 0.36 | 0.09 | 0.28 |
| 86 | 8.36 | F 89% | 0.43 | 0.55 | 0.47 | 0.48 |
| 87 | 8.42 | F 90% | 0.38 | 0.50 | 0.54 | 0.48 |
| 88 | 8.53 | F 86% | 0.68 | 0.42 | 0.60 | 0.57 |
| 89 | 8.64 | F 83% | 0.46 | 0.62 | 1.00 | 0.69 |
| 90 | 8.73 | F 89% | 0.92 | 0.89 | 0.71 | 0.84 |
| 91 | 8.86 | F 93% | 0.29 | 0.66 | 0.32 | 0.43 |
| 92 | 8.92 | F 79% | 0.55 | 0.55 | 0.74 | 0.61 |
| 93 | 8.99 | F 90% | 0.40 | 0.69 | 0.54 | 0.54 |
| 94 | 9.10 | F 88% | 0.06 | 0.80 | 0.62 | 0.49 |
| 95 | 9.14 | F 95% | 0.06 | 0.49 | 0.46 | 0.34 |
| 96 | 9.22 | F 93% | 0.12 | 0.64 | 0.18 | 0.31 |
| 97 | 9.28 | F 93% | −0.25 | 0.60 | 0.22 | 0.19 |
| 98 | 9.73 | F 89% | 0.47 | 0.52 | 0.46 | 0.48 |
| 99 | 9.77 | F 92% | 0.14 | 0.48 | 0.22 | 0.28 |
| 100 | 9.82 | F 84% | 0.26 | 0.36 | 0.12 | 0.25 |
| 101 | 10.05 | F 80% | 0.73 | 0.23 | 0.70 | 0.55 |
| 102 | 10.16 | F 80% | 0.64 | 0.22 | 0.48 | 0.45 |
| 103 | 10.35 | F 89% | 0.48 | 0.55 | 0.52 | 0.52 |
| 104 | 10.83 | F 88% | 0.21 | 0.17 | 0.56 | 0.31 |
| 105 | 11.68 | F 92% | 0.43 | 0.22 | 0.14 | 0.27 |
| 106 | 12.09 | F 89% | 0.17 | 0.04 | 0.21 | 0.14 |
| 107 | 12.10 | F 97% | 0.22 | 0.20 | 0.06 | 0.16 |
| 108 | 12.24 | F 99% | 0.18 | 0.16 | 0.38 | 0.24 |
| 109 | 12.75 | F 91% | 0.38 | 0.31 | 0.27 | 0.32 |
| 110 | 12.99 | F 84% | 0.58 | 0.31 | 0.18 | 0.36 |
| 111 | 13.17 | F 100% | 0.16 | 0.03 | 0.06 | 0.09 |
| 112 | 13.45 | F 100% | −0.03 | 0.15 | 0.22 | 0.11 |
| 113 | 14.06 | F 85% | −0.02 | 0.18 | −0.01 | 0.05 |
| 114 | 14.29 | F 92% | 0.02 | 0.19 | 0.28 | 0.16 |
| 115 | 14.48 | F 86% | 0.02 | 0.10 | 0.15 | 0.09 |
| 116 | 14.71 | F 89% | 0.29 | 0.31 | 0.50 | 0.37 |
| 117 | 14.81 | F 89% | 0.17 | 0.39 | 0.36 | 0.31 |
| 118 | 15.15 | F 83% | 0.13 | 0.18 | 0.39 | 0.23 |
| 119 | 15.43 | F 96% | 0.29 | 0.43 | 0.33 | 0.35 |
| 120 | 15.61 | F 98% | 0.27 | 0.22 | 0.48 | 0.32 |
| 121 | 16.41 | F 89% | 0.45 | 0.19 | −0.02 | 0.21 |
| 122 | 16.63 | F 89% | 0.56 | 0.33 | 0.06 | 0.32 |
| 123 | 16.80 | F 87% | 0.52 | 0.27 | 0.09 | 0.29 |
| 124 | 16.93 | F 84% | 0.42 | 0.33 | 0.21 | 0.32 |
| 125 | 17.28 | F 88% | 0.45 | 0.34 | 0.17 | 0.32 |
| 126 | 17.35 | F 87% | 0.50 | 0.32 | 0.27 | 0.36 |
| 127 | 17.60 | F 92% | 0.18 | 0.24 | 0.31 | 0.24 |
| 128 | 17.78 | F 93% | 0.30 | 0.27 | 0.35 | 0.31 |
| 129 | 18.01 | F 83% | 0.13 | 0.23 | −0.07 | 0.10 |
| 130 | 18.05 | F 94% | 0.31 | 0.59 | 0.34 | 0.41 |
| 131 | 18.17 | F 86% | −0.70 | 0.11 | 0.01 | −0.19 |
| 132 | 18.41 | F 76% | 0.17 | 0.19 | 0.37 | 0.25 |
| 133 | 18.52 | F 89% | 0.16 | 0.41 | 0.76 | 0.44 |
| 134 | 18.56 | F 85% | −0.04 | 0.13 | 0.16 | 0.08 |
| 135 | 18.78 | F 91% | 0.22 | 0.18 | 0.24 | 0.21 |
| 136 | 18.97 | F 91% | 0.05 | 0.02 | −0.04 | 0.01 |
| 137 | 19.06 | F 92% | 0.03 | 0.06 | 0.03 | 0.04 |
| 138 | 19.10 | F 69% | 0.25 | 0.19 | 0.61 | 0.35 |
| 139 | 19.21 | F 86% | 0.08 | 0.19 | 0.32 | 0.20 |
| 140 | 19.25 | F 88% | 0.00 | 0.12 | 0.20 | 0.11 |
| 141 | 19.52 | F 62% | 0.05 | 0.22 | 0.06 | 0.11 |
| 142 | 20.28 | F 96% | 0.25 | 0.27 | 0.35 | 0.29 |
| 143 | 21.56 | F 82% | −0.08 | 0.02 | −0.29 | −0.12 |
| 144 | 22.09 | Si 61% | −0.16 | 0.63 | 0.10 | 0.19 |
| 145 | 22.61 | Si 56% | −0.08 | −0.19 | 0.27 | 0.00 |
| 146 | 24.22 | Si 59% | 0.69 | 0.30 | 0.58 | 0.52 |
| 147 | 27.64 | F 100% | 0.05 | 0.10 | −0.01 | 0.05 |
| 148 | 37.97 | C 79% | 0.03 | 0.01 | −0.06 | −0.01 |
| 149 | 38.39 | C 78% | −0.03 | −0.03 | 0.02 | −0.01 |
| 150 | 39.06 | C 78% | 0.02 | 0.08 | 0.00 | 0.03 |

Over the whole mesh, with the branches numbered by frequency at each wave vector:

| Branch | Range (THz) | Mean γ | Its standard deviation | Heat capacity at 300 K (k) | Mostly |
| --- | --- | --- | --- | --- | --- |
| 1 | 0.04 to 0.55 | 0.95 | 3.16 | 0.979 | F 43% |
| 2 | 0.16 to 0.78 | 3.03 | 1.71 | 0.999 | F 40% |
| 3 | 0.33 to 0.86 | 2.86 | 1.37 | 0.999 | F 40% |
| 4 | 0.65 to 0.99 | 2.60 | 1.19 | 0.999 | F 42% |
| 5 | 0.75 to 1.06 | 2.44 | 0.96 | 0.998 | F 44% |
| 6 | 0.94 to 1.14 | 2.06 | 0.52 | 0.998 | F 47% |
| 7 | 1.06 to 1.20 | 1.96 | 0.46 | 0.997 | F 48% |
| 8 | 1.14 to 1.27 | 2.19 | 0.43 | 0.997 | F 44% |
| 9 | 1.21 to 1.32 | 2.14 | 0.40 | 0.997 | F 42% |
| 10 | 1.26 to 1.39 | 2.22 | 0.34 | 0.996 | F 47% |
| 11 | 1.34 to 1.44 | 2.17 | 0.40 | 0.996 | F 50% |
| 12 | 1.40 to 1.53 | 1.99 | 0.29 | 0.996 | F 47% |
| 13 | 1.46 to 1.61 | 2.08 | 0.35 | 0.995 | F 45% |
| 14 | 1.51 to 1.65 | 1.92 | 0.29 | 0.995 | F 44% |
| 15 | 1.59 to 1.70 | 1.87 | 0.29 | 0.994 | F 42% |
| 16 | 1.66 to 1.76 | 1.78 | 0.29 | 0.994 | F 47% |
| 17 | 1.71 to 1.84 | 1.89 | 0.39 | 0.993 | F 50% |
| 18 | 1.78 to 1.89 | 1.97 | 0.29 | 0.993 | F 50% |
| 19 | 1.84 to 1.97 | 1.86 | 0.30 | 0.992 | F 49% |
| 20 | 1.93 to 2.04 | 1.69 | 0.28 | 0.992 | F 47% |
| 21 | 1.99 to 2.09 | 1.58 | 0.26 | 0.991 | F 48% |
| 22 | 2.03 to 2.16 | 1.58 | 0.23 | 0.991 | F 53% |
| 23 | 2.11 to 2.22 | 1.62 | 0.23 | 0.990 | F 55% |
| 24 | 2.16 to 2.27 | 1.63 | 0.23 | 0.990 | F 55% |
| 25 | 2.23 to 2.33 | 1.56 | 0.21 | 0.989 | F 57% |
| 26 | 2.29 to 2.40 | 1.59 | 0.28 | 0.988 | F 58% |
| 27 | 2.37 to 2.51 | 1.89 | 0.29 | 0.988 | F 58% |
| 28 | 2.43 to 2.56 | 1.82 | 0.31 | 0.987 | F 62% |
| 29 | 2.50 to 2.60 | 1.63 | 0.29 | 0.986 | F 60% |
| 30 | 2.55 to 2.67 | 1.73 | 0.27 | 0.986 | F 59% |
| 31 | 2.63 to 2.74 | 1.70 | 0.25 | 0.985 | F 61% |
| 32 | 2.69 to 2.81 | 1.55 | 0.27 | 0.984 | F 65% |
| 33 | 2.75 to 2.88 | 1.45 | 0.21 | 0.983 | F 67% |
| 34 | 2.81 to 2.94 | 1.39 | 0.21 | 0.983 | F 67% |
| 35 | 2.89 to 2.98 | 1.50 | 0.19 | 0.982 | F 65% |
| 36 | 2.95 to 3.07 | 1.45 | 0.22 | 0.981 | F 68% |
| 37 | 3.01 to 3.14 | 1.49 | 0.20 | 0.980 | F 69% |
| 38 | 3.07 to 3.19 | 1.50 | 0.23 | 0.979 | F 66% |
| 39 | 3.14 to 3.27 | 1.44 | 0.22 | 0.978 | F 67% |
| 40 | 3.21 to 3.33 | 1.54 | 0.19 | 0.977 | F 64% |
| 41 | 3.28 to 3.39 | 1.56 | 0.19 | 0.977 | F 66% |
| 42 | 3.33 to 3.47 | 1.43 | 0.19 | 0.976 | F 66% |
| 43 | 3.43 to 3.55 | 1.34 | 0.25 | 0.974 | F 71% |
| 44 | 3.52 to 3.63 | 1.36 | 0.20 | 0.973 | F 69% |
| 45 | 3.58 to 3.71 | 1.55 | 0.29 | 0.972 | F 70% |
| 46 | 3.67 to 3.80 | 1.30 | 0.12 | 0.971 | F 75% |
| 47 | 3.77 to 3.89 | 1.35 | 0.15 | 0.969 | F 74% |
| 48 | 3.91 to 4.05 | 1.27 | 0.15 | 0.967 | F 77% |
| 49 | 4.01 to 4.14 | 1.29 | 0.10 | 0.966 | F 73% |
| 50 | 4.12 to 4.32 | 1.41 | 0.11 | 0.963 | F 69% |
| 51 | 4.34 to 4.43 | 1.44 | 0.17 | 0.960 | F 59% |
| 52 | 4.40 to 4.56 | 1.59 | 0.24 | 0.958 | F 54% |
| 53 | 4.52 to 4.71 | 1.62 | 0.28 | 0.956 | Na 52% |
| 54 | 4.65 to 4.82 | 1.51 | 0.23 | 0.953 | Na 59% |
| 55 | 4.83 to 5.00 | 1.36 | 0.29 | 0.950 | Na 53% |
| 56 | 4.96 to 5.12 | 0.97 | 0.38 | 0.948 | F 50% |
| 57 | 5.08 to 5.22 | 1.19 | 0.37 | 0.945 | Na 49% |
| 58 | 5.20 to 5.36 | 1.19 | 0.16 | 0.943 | Na 58% |
| 59 | 5.45 to 5.64 | 1.49 | 0.12 | 0.937 | Na 62% |
| 60 | 5.62 to 5.78 | 1.16 | 0.12 | 0.934 | Na 51% |
| 61 | 5.76 to 5.88 | 1.20 | 0.16 | 0.931 | F 51% |
| 62 | 5.89 to 6.04 | 1.02 | 0.15 | 0.927 | F 59% |
| 63 | 6.00 to 6.13 | 0.99 | 0.12 | 0.925 | F 78% |
| 64 | 6.11 to 6.18 | 0.75 | 0.13 | 0.923 | F 83% |
| 65 | 6.27 to 6.42 | 0.68 | 0.12 | 0.918 | F 87% |
| 66 | 6.35 to 6.48 | 0.77 | 0.10 | 0.916 | F 87% |
| 67 | 6.45 to 6.57 | 0.80 | 0.07 | 0.915 | F 81% |
| 68 | 6.52 to 6.73 | 0.65 | 0.07 | 0.911 | F 76% |
| 69 | 6.69 to 6.79 | 0.57 | 0.06 | 0.908 | F 88% |
| 70 | 6.80 to 6.90 | 0.65 | 0.10 | 0.906 | F 86% |
| 71 | 6.87 to 6.97 | 0.73 | 0.10 | 0.904 | F 84% |
| 72 | 6.94 to 7.01 | 0.81 | 0.08 | 0.902 | F 87% |
| 73 | 7.09 to 7.19 | 0.49 | 0.06 | 0.898 | F 94% |
| 74 | 7.20 to 7.32 | 0.55 | 0.06 | 0.895 | F 93% |
| 75 | 7.25 to 7.35 | 0.58 | 0.05 | 0.894 | F 93% |
| 76 | 7.32 to 7.43 | 0.56 | 0.05 | 0.891 | F 93% |
| 77 | 7.41 to 7.48 | 0.53 | 0.05 | 0.889 | F 92% |
| 78 | 7.52 to 7.58 | 0.43 | 0.03 | 0.887 | F 94% |
| 79 | 7.56 to 7.65 | 0.53 | 0.05 | 0.885 | F 91% |
| 80 | 7.68 to 7.88 | 0.44 | 0.09 | 0.880 | F 88% |
| 81 | 7.88 to 7.96 | 0.46 | 0.12 | 0.876 | F 83% |
| 82 | 7.94 to 8.02 | 0.45 | 0.10 | 0.875 | F 84% |
| 83 | 8.05 to 8.15 | 0.36 | 0.06 | 0.871 | F 88% |
| 84 | 8.13 to 8.22 | 0.51 | 0.07 | 0.869 | F 89% |
| 85 | 8.20 to 8.29 | 0.40 | 0.07 | 0.867 | F 90% |
| 86 | 8.28 to 8.42 | 0.50 | 0.05 | 0.863 | F 91% |
| 87 | 8.41 to 8.53 | 0.45 | 0.06 | 0.860 | F 91% |
| 88 | 8.51 to 8.64 | 0.62 | 0.07 | 0.857 | F 88% |
| 89 | 8.63 to 8.76 | 0.56 | 0.09 | 0.853 | F 89% |
| 90 | 8.74 to 8.86 | 0.65 | 0.09 | 0.850 | F 85% |
| 91 | 8.81 to 8.94 | 0.61 | 0.09 | 0.847 | F 87% |
| 92 | 8.90 to 8.99 | 0.53 | 0.08 | 0.845 | F 86% |
| 93 | 8.97 to 9.12 | 0.54 | 0.08 | 0.843 | F 85% |
| 94 | 9.05 to 9.18 | 0.43 | 0.11 | 0.840 | F 90% |
| 95 | 9.14 to 9.27 | 0.24 | 0.15 | 0.837 | F 92% |
| 96 | 9.22 to 9.34 | 0.30 | 0.12 | 0.835 | F 92% |
| 97 | 9.29 to 9.50 | 0.45 | 0.11 | 0.832 | F 91% |
| 98 | 9.52 to 9.73 | 0.47 | 0.05 | 0.824 | F 87% |
| 99 | 9.70 to 9.86 | 0.39 | 0.09 | 0.818 | F 87% |
| 100 | 9.86 to 10.03 | 0.25 | 0.10 | 0.812 | F 85% |
| 101 | 10.05 to 10.18 | 0.48 | 0.06 | 0.808 | F 85% |
| 102 | 10.13 to 10.35 | 0.56 | 0.08 | 0.804 | F 81% |
| 103 | 10.34 to 10.51 | 0.51 | 0.03 | 0.798 | F 89% |
| 104 | 10.77 to 10.86 | 0.33 | 0.04 | 0.784 | F 87% |
| 105 | 11.68 to 11.92 | 0.27 | 0.02 | 0.750 | F 91% |
| 106 | 12.02 to 12.09 | 0.14 | 0.01 | 0.740 | F 94% |
| 107 | 12.09 to 12.17 | 0.16 | 0.01 | 0.738 | F 94% |
| 108 | 12.23 to 12.30 | 0.23 | 0.01 | 0.733 | F 98% |
| 109 | 12.76 to 12.83 | 0.39 | 0.03 | 0.713 | F 95% |
| 110 | 12.95 to 13.06 | 0.33 | 0.02 | 0.706 | F 82% |
| 111 | 13.17 to 13.18 | 0.09 | 0.00 | 0.700 | F 100% |
| 112 | 13.45 to 13.45 | 0.11 | 0.00 | 0.689 | F 100% |
| 113 | 14.01 to 14.17 | 0.10 | 0.03 | 0.666 | F 89% |
| 114 | 14.30 to 14.44 | 0.10 | 0.05 | 0.656 | F 87% |
| 115 | 14.48 to 14.62 | 0.15 | 0.06 | 0.650 | F 87% |
| 116 | 14.71 to 14.82 | 0.36 | 0.05 | 0.641 | F 90% |
| 117 | 14.81 to 14.91 | 0.27 | 0.03 | 0.638 | F 89% |
| 118 | 15.13 to 15.19 | 0.24 | 0.01 | 0.627 | F 83% |
| 119 | 15.44 to 15.55 | 0.35 | 0.01 | 0.614 | F 96% |
| 120 | 15.59 to 15.63 | 0.33 | 0.01 | 0.610 | F 99% |
| 121 | 16.41 to 16.54 | 0.19 | 0.01 | 0.578 | F 89% |
| 122 | 16.61 to 16.77 | 0.29 | 0.02 | 0.571 | F 88% |
| 123 | 16.75 to 16.88 | 0.29 | 0.02 | 0.566 | F 87% |
| 124 | 16.90 to 17.16 | 0.32 | 0.02 | 0.559 | F 85% |
| 125 | 17.23 to 17.36 | 0.31 | 0.03 | 0.548 | F 90% |
| 126 | 17.34 to 17.47 | 0.32 | 0.04 | 0.544 | F 90% |
| 127 | 17.50 to 17.71 | 0.28 | 0.06 | 0.537 | F 89% |
| 128 | 17.73 to 17.85 | 0.29 | 0.03 | 0.530 | F 93% |
| 129 | 17.98 to 18.05 | 0.25 | 0.11 | 0.522 | F 88% |
| 130 | 18.03 to 18.17 | 0.14 | 0.09 | 0.520 | F 89% |
| 131 | 18.18 to 18.34 | 0.01 | 0.06 | 0.513 | F 85% |
| 132 | 18.35 to 18.49 | 0.26 | 0.06 | 0.508 | F 84% |
| 133 | 18.46 to 18.58 | 0.31 | 0.08 | 0.504 | F 85% |
| 134 | 18.56 to 18.76 | 0.22 | 0.06 | 0.500 | F 87% |
| 135 | 18.76 to 18.96 | 0.20 | 0.03 | 0.494 | F 86% |
| 136 | 18.96 to 19.00 | 0.02 | 0.02 | 0.489 | F 91% |
| 137 | 19.04 to 19.07 | 0.06 | 0.04 | 0.486 | F 91% |
| 138 | 19.06 to 19.28 | 0.26 | 0.08 | 0.481 | F 77% |
| 139 | 19.21 to 19.35 | 0.13 | 0.07 | 0.479 | F 87% |
| 140 | 19.26 to 19.51 | 0.21 | 0.06 | 0.475 | F 78% |
| 141 | 19.52 to 19.98 | 0.13 | 0.02 | 0.464 | F 61% |
| 142 | 20.28 to 20.34 | 0.29 | 0.00 | 0.444 | F 97% |
| 143 | 21.52 to 21.60 | −0.12 | 0.01 | 0.403 | F 81% |
| 144 | 22.10 to 22.47 | 0.18 | 0.01 | 0.382 | Si 60% |
| 145 | 22.62 to 23.07 | 0.01 | 0.01 | 0.366 | Si 57% |
| 146 | 24.23 to 24.55 | 0.52 | 0.00 | 0.321 | Si 59% |
| 147 | 27.63 to 27.64 | 0.05 | 0.00 | 0.241 | F 100% |
| 148 | 37.97 to 38.20 | −0.01 | 0.00 | 0.085 | C 79% |
| 149 | 38.39 to 38.56 | −0.01 | 0.00 | 0.081 | C 78% |
| 150 | 39.07 to 39.24 | 0.03 | 0.00 | 0.075 | C 78% |

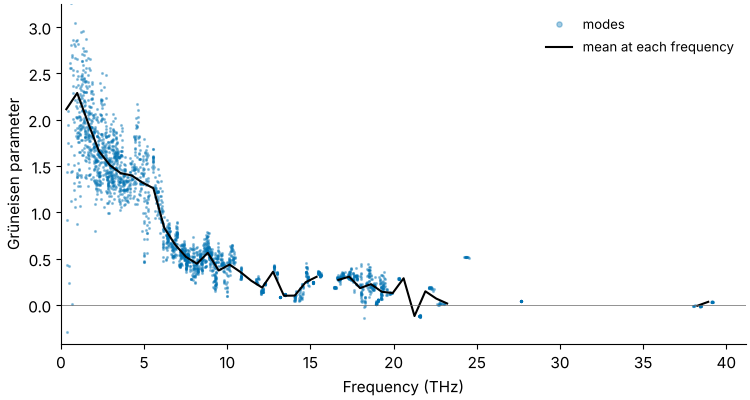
The volume Grüneisen parameters of 2,500 modes of S163 picked at random from the mesh, of which 28 lie outside the plot. A positive one softens as the crystal swells. Modes with a negative one hold 1.0% of the heat capacity at 300 K.

#### Expansion to first order

Warming at a fixed cell builds up a thermal pressure, positive in compression, whose slope with temperature is Σ c·γᵢ/V over the modes, where c is a mode's heat capacity. Letting the cell yield turns that into α = S·Σ c·γ/V. At 300 K, Cv = 2.4240 k per atom and V = 14.215 Å³ per atom, so Cv/V = 2.3542 MPa/K.

| Direction | γ, weighted by heat capacity | Thermal pressure's slope (MPa/K) | α (10⁻⁶/K) |
| --- | --- | --- | --- |
| xx | 0.957 | 2.254 | −4.49 |
| yy | 1.069 | 2.517 | 43.40 |
| zz | 1.087 | 2.560 | 58.43 |
| yz | −0.108 | −0.255 | −36.23 |
| xz | −0.110 | −0.259 | −78.19 |
| xy | −0.001 | −0.002 | −30.44 |

The first three add up to a volume coefficient of 97.3×10⁻⁶/K, and the shears are engineering strains. The tensor's principal values are −29.6, 46.9, 80.1×10⁻⁶/K. Zero-point motion alone swells the static cell by 1.03% in volume. The heat capacity at constant pressure adds T·V·α·C·α, which is 0.0859 k per atom at 300 K.

| T (K) | γ = αBV/Cv | α along a (10⁻⁶/K) | along b | along c | α volume | Volume over the static one (%) | Cp (J/(K mol of atoms)) |
| --- | --- | --- | --- | --- | --- | --- | --- |
| 30 | 2.401 | −25.13 | 7.94 | 40.22 | 36.64 | 1.081 | 3.458 |
| 40 | 2.159 | −21.65 | 12.28 | 43.85 | 46.52 | 1.122 | 4.886 |
| 50 | 1.999 | −18.76 | 15.95 | 46.39 | 54.33 | 1.173 | 6.172 |
| 75 | 1.728 | −13.80 | 22.75 | 50.42 | 68.01 | 1.327 | 8.966 |
| 100 | 1.551 | −10.78 | 27.14 | 52.94 | 76.70 | 1.509 | 11.301 |
| 125 | 1.426 | −8.82 | 30.07 | 54.74 | 82.55 | 1.708 | 13.260 |
| 150 | 1.335 | −7.49 | 32.10 | 56.11 | 86.69 | 1.920 | 14.918 |
| 200 | 1.212 | −5.89 | 34.70 | 58.03 | 92.05 | 2.368 | 17.535 |
| 250 | 1.136 | −5.04 | 36.23 | 59.27 | 95.27 | 2.837 | 19.449 |
| 300 | 1.088 | −4.55 | 37.22 | 60.11 | 97.34 | 3.319 | 20.869 |
| 350 | 1.054 | −4.25 | 37.89 | 60.69 | 98.75 | 3.810 | 21.945 |

Under 30 K the mesh is too coarse for the few modes that count. By 400 K the strain from warming has passed 1.7% in the mean or 3% in one direction, and a theory of first order gives no value.

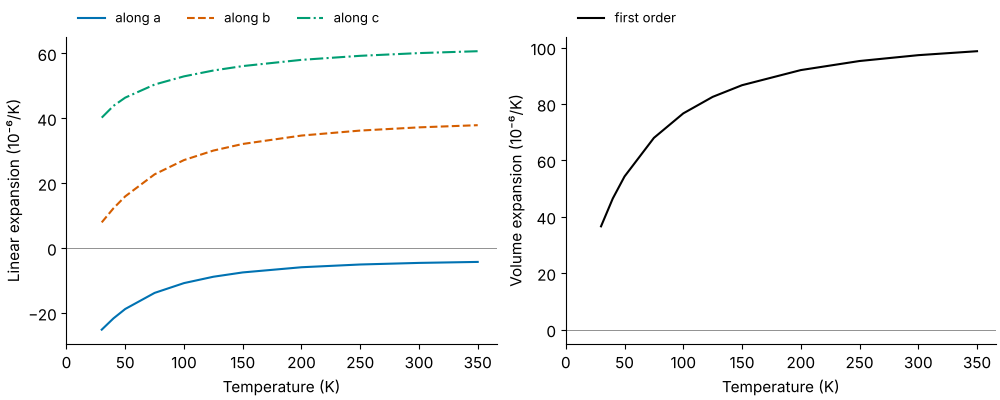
The coefficients of thermal expansion of S163, along the conventional cell's axes to first order (left) and of its volume (right). The first-order curves end before the strain from warming passes 1.7% in the mean or 3% in one direction.

#### The quasi-harmonic approximation over volume

At each of these volumes the cell's shape and the atoms were relaxed in the static potential, and the phonons were calculated again. Energies are in meV per atom, the static one being measured from the static minimum.

| Change (%) | Volume (Å³/atom) | Static energy | Static pressure (GPa) | Lowest mode (THz) | Mean (THz) | Phonons' free energy at 0 K | 300 K | 600 K | 900 K | In the fit |
| --- | --- | --- | --- | --- | --- | --- | --- | --- | --- | --- |
| −3.5 | 13.718 | 1.57 | 1.068 | 0.07 | 9.332 | 57.89 | 14.23 | −95.02 | −241.63 | no |
| −2.0 | 13.931 | 0.49 | 0.570 | 0.08 | 9.262 | 57.46 | 12.98 | −97.37 | −245.11 | no |
| −1.0 | 14.073 | 0.12 | 0.273 | 0.06 | 9.217 | 57.18 | 12.06 | −99.13 | −247.73 | no |
| 0.0 | 14.215 | 0.00 | 0.000 | 0.07 | 9.177 | 56.93 | 11.29 | −100.59 | −249.90 | no |
| 1.0 | 14.358 | 0.11 | −0.254 | 0.01i | 9.140 | 56.70 | 10.53 | −102.03 | −252.04 | no |
| 2.0 | 14.500 | 0.41 | −0.438 | 0.04 | 9.118 | 56.56 | 10.34 | −102.38 | −252.54 | no |
| 3.5 | 14.713 | 1.20 | −0.748 | 0.04i | 9.067 | 56.25 | 9.32 | −104.31 | −255.42 | no |
| 5.0 | 14.926 | 2.37 | −1.001 | 0.10i | 9.022 | 55.97 | 8.31 | −106.24 | −258.28 | no |
| 7.0 | 15.210 | 2.78 | −1.098 | 0.04 | 9.041 | 56.09 | 8.72 | −105.51 | −257.21 | no |
| 9.5 | 15.566 | 5.56 | −1.398 | 0.03i | 8.984 | 55.73 | 7.50 | −107.85 | −260.69 | no |

Modes that are imaginary or under 0.1 THz are left out of the sums, and take their entropy with them. So the fit uses the longest run of volumes round the static one in which a real lowest mode keeps a third of its frequency, the share that is left out changes by under 0.05%, the cell relaxed, and the results lie on smooth curves.

Fewer than five volumes remain, or the least free energy lies outside them even at 0 K, so this route gives no value.

#### Error bars

The first-order calculation was repeated with a supercell of 1300 atoms, a mesh of 4×6×6 and strains of ±1.0%. Its lowest mode is 0.24i THz. At 300 K the two runs give the following.

| Run | α along a (10⁻⁶/K) | along b | along c | α volume | γ = αBV/Cv | Static B (GPa) | Cp (J/(K mol of atoms)) | Entropy (J/(K mol of atoms)) |
| --- | --- | --- | --- | --- | --- | --- | --- | --- |
| Main | −4.55 | 37.22 | 60.11 | 97.34 | 1.09 | 26.30 | 20.87 | 27.68 |
| Repeated | −4.64 | 49.44 | 49.20 | 94.50 | 1.03 | 25.75 | 20.83 | 27.66 |

| Value | Source | Arithmetic | Change |
| --- | --- | --- | --- |
| Volume expansion, first order (10⁻⁶/K) | supercell, mesh and strain | 94.50 − 97.34 | −2.84 |
| Grüneisen parameter, αBV/Cv | supercell, mesh and strain | 1.03 − 1.09 | −0.06 |
| Cp (J/(K mol of atoms)) | supercell, mesh and strain | 20.83 − 20.87 | −0.04 |
| Cp (J/(K mol of atoms)) | the expansion's bar | 2 × 2.84/156.64 × 0.71, which is Cp − Cv; 156.64 is the sum of the principal expansions without their signs | 0.03 |
| Vibrational entropy (J/(K mol of atoms)) | supercell, mesh and strain | 27.66 − 27.68 | −0.02 |
| Static bulk modulus (GPa) | supercell, mesh and strain | 25.75 − 26.30 | −0.55 |

A value's bar is the root of the sum of the squares of its changes, and at least one in the last place that is printed.

### The polymorph's values

| At 300 K | Value | Error bar | The bar covers |
| --- | --- | --- | --- |
| Volume expansion, first order (10⁻⁶/K) | 97.3 | ±2.8 | supercell, mesh and strain |
| Grüneisen parameter, αBV/Cv | 1.09 | ±0.06 | supercell, mesh and strain |
| Cp (J/(K mol of atoms)) | 20.87 | ±0.05 | supercell, mesh and strain; the expansion's bar |
| Vibrational entropy (J/(K mol of atoms)) | 27.68 | ±0.02 | supercell, mesh and strain |
| Static bulk modulus (GPa) | 26.3 | ±0.6 | supercell, mesh and strain |
| Cp (J/(g K)) | 0.481 | ±0.001 | supercell, mesh and strain; the expansion's bar |
| Debye temperature of the hot limit, from the mean square frequency (K) | 737 | not calculated | nothing |

The linear expansion of S163 at 300 K, to first order and in 10⁻⁶/K, is:

| Run | Along a | Along b | Along c | Least principal value | Middle | Greatest |
| --- | --- | --- | --- | --- | --- | --- |
| Main | −4.6 | 37.2 | 60.1 | −29.6 | 46.9 | 80.1 |
| Repeated with other settings | −4.6 | 49.4 | 49.2 | −41.1 | 64.0 | 71.6 |

As a test, six supercells were drawn from the harmonic phonons' own distribution of displacements, with zero-point motion. This is the rms force that the harmonic constants miss in them, as a share of the whole, at the first of 100, 300 and 600 K where it passes 40%. The test's supercell is smaller than the phonons', and has harmonic constants of its own. A large share need not shift an element's mean frequency much.

| T (K) | All atoms of S163 | C | F | Na | Si | Mn | Se | Pt | Pb |
| --- | --- | --- | --- | --- | --- | --- | --- | --- | --- |
| 300 | 55% | 33% | 61% | 89% | 27% | 25% | 52% | 23% | 54% |

No bar covers anharmonicity beyond the quasi-harmonic level or the functional's error. For S163 the route over volume gave too little to compare with, so the expansion's bar lacks the two theories' difference, which may be its largest part. The potential has no spins, so magnetic order, its heat capacity and its coupling to the lattice are left out. In S163 55% of the rms force at 300 K isn't harmonic, so its values at that temperature and above are rough. No separate long-range electric term is added to the phonons, so the splitting of longitudinal from transverse optical modes is missing at Γ and rough near it. Values above room temperature assume that the phase survives.

## Inelastic neutron scattering of polymorph S163

The phonons here are calculated in the learned interatomic potential that was used for the structure search.

A neutron that creates a phonon loses that phonon's energy, so the scattering at each momentum transfer Q maps the spectrum. For one mode of angular frequency ω and eigenvector e, the strength is |Σ b·exp(−Q·U·Q/2)·(Q·e)/√m|²·(n + 1)·ħ/(2ω). Σ runs over the primitive cell's N atoms, b is the natural element's coherent scattering length in pymatgen's table, U the atom's mean square displacement, m its mass and n the mode's occupation. The dynamical matrix is taken at Q with the atoms' positions in its phases, so e already holds the phase factor through which the atoms interfere. S(Q, E) is the sum of the strengths in an energy bin, averaged over the directions of Q, and divided by N and by the bin's width. Modes under 0.1 THz are left out.

### Polymorph S163

The phonons are the learned potential's, from a supercell of 2850 atoms. In each of 40 shells of Q, 0.25 1/Å thick, 100 vectors were drawn at random. The table gives S(Q, E) in thousandths of fm² per meV and atom, averaged over ranges of Q in 1/Å. Empty rows are skipped. Below the optical modes the scattering comes from few of the vectors, and is the least sure. Warming fills the low modes, but its thermal factor also weakens every one-phonon line, so the warm spectrum can lie under the cold one at high energies.

| Energy (meV) | 20 K, Q 0 to 2 | 20 K, Q 2 to 4 | 20 K, Q 4 to 6 | 20 K, Q 6 to 8 | 20 K, Q 8 to 10 | 300 K, Q 2 to 10 |
| --- | --- | --- | --- | --- | --- | --- |
| 0.0 to 2.6 | 6.9 | 79.2 | 198.2 | 350.8 | 469.0 | 767.3 |
| 2.6 to 5.2 | 10.4 | 91.1 | 227.9 | 380.0 | 500.7 | 490.2 |
| 5.2 to 7.8 | 8.8 | 81.9 | 191.8 | 323.2 | 428.0 | 293.2 |
| 7.8 to 10.4 | 6.3 | 62.9 | 146.3 | 237.6 | 324.1 | 173.1 |
| 10.4 to 13.0 | 5.1 | 52.8 | 121.6 | 207.4 | 281.6 | 125.3 |
| 13.0 to 15.6 | 3.6 | 37.5 | 87.4 | 145.4 | 202.9 | 78.1 |
| 15.6 to 18.2 | 1.8 | 19.4 | 45.2 | 76.7 | 104.0 | 38.1 |
| 18.2 to 20.8 | 1.5 | 13.0 | 30.6 | 52.0 | 70.5 | 23.7 |
| 20.8 to 23.4 | 1.0 | 7.7 | 18.9 | 32.2 | 43.3 | 13.5 |
| 23.4 to 26.0 | 1.9 | 11.6 | 28.7 | 48.3 | 68.7 | 19.6 |
| 26.0 to 28.6 | 2.6 | 16.1 | 39.0 | 65.5 | 88.4 | 22.3 |
| 28.6 to 31.2 | 2.4 | 17.6 | 43.3 | 76.7 | 96.6 | 25.7 |
| 31.2 to 33.8 | 2.1 | 14.0 | 33.6 | 55.7 | 78.7 | 18.7 |
| 33.8 to 36.3 | 2.0 | 12.6 | 30.8 | 52.9 | 71.0 | 17.6 |
| 36.3 to 38.9 | 2.8 | 12.9 | 35.0 | 57.9 | 80.1 | 17.2 |
| 38.9 to 41.5 | 1.3 | 5.5 | 14.9 | 25.5 | 35.5 | 8.2 |
| 41.5 to 44.1 | 1.1 | 5.0 | 12.9 | 20.9 | 30.5 | 6.9 |
| 44.1 to 46.7 | 0.4 | 1.5 | 3.8 | 6.4 | 9.5 | 2.4 |
| 46.7 to 49.3 | 0.4 | 1.3 | 3.8 | 6.5 | 8.7 | 1.9 |
| 49.3 to 51.9 | 1.1 | 3.8 | 11.2 | 20.8 | 25.5 | 4.6 |
| 51.9 to 54.5 | 0.9 | 3.8 | 10.6 | 17.6 | 22.0 | 3.7 |
| 54.5 to 57.1 | 0.2 | 1.2 | 3.2 | 4.5 | 5.3 | 0.5 |
| 57.1 to 59.7 | 0.3 | 2.5 | 6.2 | 9.9 | 13.9 | 2.8 |
| 59.7 to 62.3 | 0.5 | 3.2 | 9.4 | 15.6 | 22.2 | 4.5 |
| 62.3 to 64.9 | 0.4 | 3.4 | 9.0 | 15.4 | 22.5 | 4.8 |
| 67.5 to 70.1 | 0.4 | 3.7 | 9.4 | 15.5 | 22.8 | 5.0 |
| 70.1 to 72.7 | 0.7 | 2.9 | 8.0 | 13.3 | 21.0 | 4.3 |
| 72.7 to 75.3 | 0.6 | 3.7 | 9.4 | 15.7 | 24.5 | 4.8 |
| 75.3 to 77.9 | 0.7 | 4.3 | 10.6 | 18.5 | 25.8 | 5.0 |
| 77.9 to 80.5 | 0.7 | 3.4 | 14.4 | 19.3 | 25.9 | 3.8 |
| 80.5 to 83.1 | 0.1 | 0.7 | 1.9 | 3.2 | 4.4 | 0.9 |
| 83.1 to 85.7 | 0.4 | 0.7 | 2.4 | 4.6 | 5.9 | 1.2 |
| 88.3 to 90.9 | 0.2 | 0.8 | 2.1 | 3.9 | 4.9 | 1.1 |
| 90.9 to 93.5 | 0.1 | 0.7 | 1.1 | 2.6 | 3.4 | 0.7 |
| 93.5 to 96.1 | 0.1 | 0.7 | 1.2 | 2.6 | 3.2 | 0.7 |
| 98.7 to 101.3 | 0.1 | 0.6 | 1.0 | 2.6 | 3.2 | 0.7 |
| 101.3 to 103.9 | 0.0 | 0.0 | 0.0 | 0.1 | 0.2 | 0.0 |
| 114.2 to 116.8 | 0.2 | 0.5 | 2.0 | 2.5 | 3.1 | 0.3 |
| 155.8 to 158.4 | 0.1 | 1.3 | 2.0 | 3.9 | 5.8 | 0.5 |
| 158.4 to 161.0 | 0.1 | 1.4 | 2.0 | 3.9 | 5.6 | 0.6 |
| 161.0 to 163.6 | 0.1 | 1.3 | 1.9 | 4.1 | 6.2 | 0.8 |

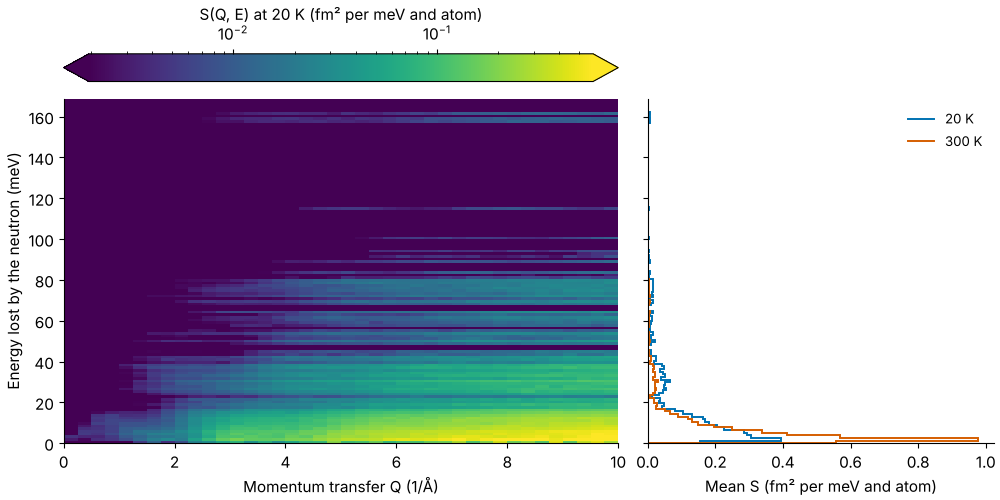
The coherent one-phonon scattering by a powder of S163 at 20 K (left, on a logarithmic scale), and its mean over Q from 2 to 10 1/Å at two temperatures (right). The speckle comes from sampling 100 vectors in each shell of Q.

These are the peaks of the mean spectrum at 20 K. A peak is a bin, 1.30 meV wide, that stands over three combined standard errors above the dip between it and any higher one. The search starts after the first bin that lies wholly above 0.1 THz, and at most the ten highest are listed. The spectrum is highest at 1.9 meV, with S = 0.3931 ±0.0094, but that bin doesn't pass this test, so the table omits it.

| Energy (meV) | THz | S (fm² per meV and atom) | Standard error of S over ten batches of directions |
| --- | --- | --- | --- |
| 18.8 | 4.55 | 0.0486 | ±0.0006 |
| 21.4 | 5.18 | 0.0371 | ±0.0004 |
| 26.6 | 6.44 | 0.0551 | ±0.0005 |
| 30.5 | 7.38 | 0.0666 | ±0.0006 |
| 33.1 | 8.00 | 0.0515 | ±0.0006 |
| 37.0 | 8.95 | 0.0492 | ±0.0006 |
| 42.2 | 10.20 | 0.0250 | ±0.0005 |
| 50.0 | 12.09 | 0.0213 | ±0.0003 |
| 53.9 | 13.03 | 0.0169 | ±0.0002 |
| 64.3 | 15.54 | 0.0172 | ±0.0002 |

### Limits

As a test, six supercells were drawn from the harmonic phonons' own distribution of displacements, with zero-point motion. This is the rms force that the harmonic constants miss in them, as a share of the whole, at the first of 100, 300 and 600 K where it passes 40%. The test's supercell is smaller than the phonons', and has harmonic constants of its own. A large share need not shift an element's mean frequency much.

| T (K) | All atoms of S163 | C | F | Na | Si | Mn | Se | Pt | Pb |
| --- | --- | --- | --- | --- | --- | --- | --- | --- | --- |
| 300 | 55% | 33% | 61% | 89% | 27% | 25% | 52% | 23% | 54% |

The bars cover the sampling alone. Incoherent scattering, absorption, scattering by several phonons and the modes' widths are left out, as is which Q and E an instrument can reach. In S163 55% of the rms force at 300 K isn't harmonic, so its values at that temperature and above are rough. No separate long-range electric term is added to the phonons, so the splitting of longitudinal from transverse optical modes is missing at Γ and rough near it. The potential has no spins, and magnetic scattering is left out.

## Powder patterns and thermal motion of polymorph S163

DFT here is VASP in r²SCAN+rVV10.

The phonons here are calculated in the learned interatomic potential that was used for the structure search.

A powder pattern is how a laboratory would recognise the phase. The lines' places follow from the cell by Bragg's law, λ = 2d sin θ, and their strengths from the structure factor F = Σ f·exp(−2π² g·U·g)·exp(2πi g·r), summed over the atoms. Here g is the reciprocal vector of length 1/d, r an atom's place, U its tensor of mean square displacements, and f its scattering strength. For X-rays f starts at the atomic number and falls with sin θ/λ, and for neutrons it's a fixed length, which doesn't grow with the atomic number. Both come from standard tables for neutral, natural atoms. The wavelength is set to λ = 1.5406 Å (copper Kα₁) throughout.

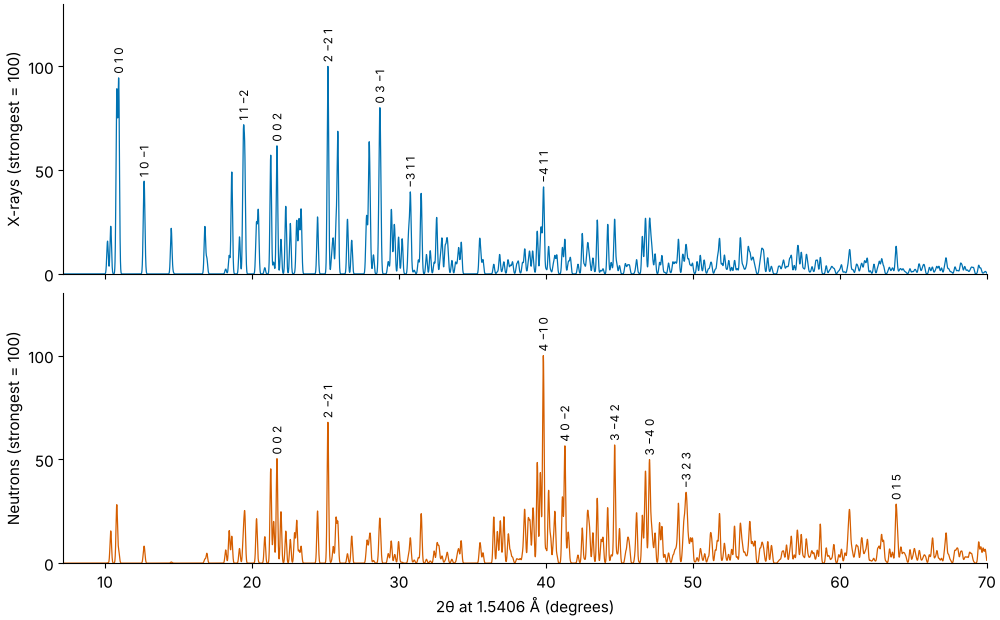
The calculated powder pattern of S163, for X-rays (top) and neutrons (bottom). Lines are given a full width of 0.12°, and some strong peaks are labelled, in the conventional cell of S163, by the reflection that adds the most at their top.

### Polymorph S163

DFT's static cell, in P1, has a = 9.164, b = 9.626 and c = 9.669 Å, with α = 119.5°, β = 99.9° and γ = 99.9°. The thermal strain comes from the learned potential's phonons in twelve strained cells. To first order it is the elastic compliance times Σ E·γ/V, where E is a mode's energy with its zero-point part, γ its Grüneisen tensor and V the volume. At 300 K that gives −0.06%, 1.31% and 1.97% along a, b and c. The cell then has a = 9.158, b = 9.752 and c = 9.860 Å, with α = 120.3°, β = 98.9° and γ = 99.3°, which is 3.3% larger in volume. The fractional coordinates are left as DFT's.

#### Thermal motion

An atom of mass m has U = Σ E·e·e*/(m·ω²), averaged over the mesh's wave vectors and summed over the branches, where E is a mode's energy with its zero-point part and e the atom's part of its eigenvector. These come from the learned potential's harmonic phonons, on a mesh of 6×6×8. A finite mesh misses a little of the longest waves' motion. At 300 K the distinct sites have the following, in Å², with B = 8π²U for the mean.

| Element and Wyckoff letter | x | y | z | Least U | Middle | Greatest | Mean U | B |
| --- | --- | --- | --- | --- | --- | --- | --- | --- |
| C a | 0.2010 | 0.3959 | 0.9495 | 0.0228 | 0.0515 | 0.0628 | 0.0457 | 3.61 |
| F a | 0.8128 | 0.7773 | 0.8890 | 0.0224 | 0.0264 | 0.0649 | 0.0379 | 2.99 |
| F a | 0.1618 | 0.5039 | 0.0761 | 0.0226 | 0.0792 | 0.1569 | 0.0862 | 6.81 |
| F a | 0.7022 | 0.4305 | 0.7486 | 0.0159 | 0.0274 | 0.0627 | 0.0353 | 2.79 |
| F a | 0.6427 | 0.1348 | 0.5948 | 0.0143 | 0.0254 | 0.0529 | 0.0309 | 2.44 |
| F a | 0.5863 | 0.1249 | 0.8242 | 0.0179 | 0.0275 | 0.0615 | 0.0357 | 2.82 |
| F a | 0.6349 | 0.4243 | 0.9716 | 0.0139 | 0.0338 | 0.0590 | 0.0356 | 2.81 |
| F a | 0.3540 | 0.4287 | 0.9881 | 0.0416 | 0.0712 | 0.1354 | 0.0828 | 6.53 |
| F a | 0.0439 | 0.8889 | 0.7929 | 0.0190 | 0.0291 | 0.0407 | 0.0296 | 2.34 |
| F a | 0.3399 | 0.3392 | 0.2975 | 0.0175 | 0.0450 | 0.0821 | 0.0482 | 3.81 |
| F a | 0.2692 | 0.6385 | 0.4939 | 0.0154 | 0.0265 | 0.0363 | 0.0261 | 2.06 |
| F a | 0.5214 | 0.0893 | 0.2815 | 0.0163 | 0.0235 | 0.0463 | 0.0287 | 2.27 |
| F a | 0.4250 | 0.1154 | 0.0300 | 0.0234 | 0.0283 | 0.0574 | 0.0364 | 2.87 |
| F a | 0.3200 | 0.7944 | 0.8418 | 0.0131 | 0.0251 | 0.0455 | 0.0279 | 2.20 |
| F a | 0.4379 | 0.7723 | 0.0840 | 0.0199 | 0.0272 | 0.0423 | 0.0298 | 2.35 |
| F a | 0.6336 | 0.4827 | 0.4617 | 0.0158 | 0.0327 | 0.0876 | 0.0453 | 3.58 |
| F a | 0.5649 | 0.7944 | 0.6631 | 0.0187 | 0.0406 | 0.0937 | 0.0510 | 4.02 |
| F a | 0.0809 | 0.2952 | 0.4211 | 0.0206 | 0.0547 | 0.0971 | 0.0575 | 4.54 |
| F a | 0.3407 | 0.9208 | 0.4345 | 0.0177 | 0.0196 | 0.0263 | 0.0212 | 1.67 |
| F a | 0.1065 | 0.0825 | 0.5751 | 0.0166 | 0.0230 | 0.0307 | 0.0234 | 1.85 |
| F a | 0.0290 | 0.9048 | 0.2448 | 0.0175 | 0.0247 | 0.0409 | 0.0277 | 2.19 |
| F a | 0.7407 | 0.7264 | 0.2243 | 0.0157 | 0.0362 | 0.0454 | 0.0324 | 2.56 |
| F a | 0.8070 | 0.8958 | 0.5518 | 0.0186 | 0.0261 | 0.0418 | 0.0289 | 2.28 |
| F a | 0.8443 | 0.4609 | 0.2301 | 0.0233 | 0.0357 | 0.1010 | 0.0533 | 4.21 |
| F a | 0.0111 | 0.2654 | 0.1418 | 0.0209 | 0.0532 | 0.1520 | 0.0754 | 5.95 |
| F a | 0.8075 | 0.0415 | 0.3763 | 0.0156 | 0.0285 | 0.0490 | 0.0310 | 2.45 |
| F a | 0.0393 | 0.7623 | 0.4336 | 0.0158 | 0.0204 | 0.0446 | 0.0269 | 2.13 |
| F a | 0.4871 | 0.6186 | 0.3210 | 0.0162 | 0.0297 | 0.0422 | 0.0294 | 2.32 |
| F a | 0.4240 | 0.4989 | 0.6405 | 0.0168 | 0.0326 | 0.0920 | 0.0471 | 3.72 |
| F a | 0.9333 | 0.5091 | 0.5596 | 0.0237 | 0.0325 | 0.0681 | 0.0414 | 3.27 |
| F a | 0.8180 | 0.2449 | 0.2764 | 0.0183 | 0.0252 | 0.0409 | 0.0281 | 2.22 |
| F a | 0.2434 | 0.9438 | 0.1041 | 0.0151 | 0.0202 | 0.0443 | 0.0265 | 2.09 |
| F a | 0.6102 | 0.9416 | 0.0111 | 0.0168 | 0.0337 | 0.0524 | 0.0343 | 2.70 |
| F a | 0.4514 | 0.2514 | 0.7069 | 0.0153 | 0.0229 | 0.0643 | 0.0342 | 2.70 |
| F a | 0.8301 | 0.2957 | 0.8640 | 0.0193 | 0.0383 | 0.0517 | 0.0364 | 2.88 |
| F a | 0.1517 | 0.4071 | 0.8186 | 0.0307 | 0.0676 | 0.1763 | 0.0915 | 7.23 |
| F a | 0.1391 | 0.2411 | 0.9100 | 0.0353 | 0.0521 | 0.0843 | 0.0572 | 4.52 |
| Na a | 0.5813 | 0.3950 | 0.1742 | 0.0257 | 0.0394 | 0.0694 | 0.0448 | 3.54 |
| Na a | 0.7350 | 0.2856 | 0.4933 | 0.0189 | 0.0233 | 0.0317 | 0.0246 | 1.94 |
| Na a | 0.5611 | 0.8733 | 0.3609 | 0.0191 | 0.0241 | 0.0249 | 0.0227 | 1.79 |
| Na a | 0.6101 | 0.6509 | 0.9336 | 0.0216 | 0.0281 | 0.1135 | 0.0544 | 4.30 |
| Si a | 0.6450 | 0.2790 | 0.7879 | 0.0143 | 0.0172 | 0.0241 | 0.0185 | 1.46 |
| Mn a | 0.4308 | 0.9453 | 0.0576 | 0.0116 | 0.0158 | 0.0283 | 0.0186 | 1.47 |
| Se a | 0.9834 | 0.4047 | 0.3360 | 0.0158 | 0.0193 | 0.0453 | 0.0268 | 2.12 |
| Pt a | 0.4541 | 0.5628 | 0.4830 | 0.0132 | 0.0180 | 0.0237 | 0.0183 | 1.44 |
| Pt a | 0.9214 | 0.9002 | 0.3998 | 0.0121 | 0.0177 | 0.0197 | 0.0165 | 1.30 |
| Pb a | 0.0258 | 0.6943 | 0.8584 | 0.0178 | 0.0203 | 0.0409 | 0.0263 | 2.08 |
| Pb a | 0.2830 | 0.9326 | 0.6632 | 0.0174 | 0.0212 | 0.0227 | 0.0204 | 1.61 |
| Pb a | 0.2847 | 0.1427 | 0.4143 | 0.0147 | 0.0165 | 0.0210 | 0.0174 | 1.37 |
| Pb a | 0.8183 | 0.9940 | 0.8412 | 0.0163 | 0.0198 | 0.0243 | 0.0201 | 1.59 |

| T (K) | Mean U of C | Mean U of F | Mean U of Na | Mean U of Si | Mean U of Mn | Mean U of Se | Mean U of Pt | Mean U of Pb |
| --- | --- | --- | --- | --- | --- | --- | --- | --- |
| 0 | 0.0049 | 0.0056 | 0.0058 | 0.0023 | 0.0020 | 0.0022 | 0.0013 | 0.0016 |
| 100 | 0.0163 | 0.0150 | 0.0136 | 0.0069 | 0.0066 | 0.0093 | 0.0060 | 0.0072 |
| 200 | 0.0309 | 0.0278 | 0.0249 | 0.0126 | 0.0125 | 0.0180 | 0.0117 | 0.0141 |
| 300 | 0.0457 | 0.0409 | 0.0366 | 0.0185 | 0.0186 | 0.0268 | 0.0174 | 0.0211 |
| 400 | 0.0605 | 0.0541 | 0.0485 | 0.0245 | 0.0246 | 0.0356 | 0.0232 | 0.0281 |
| 600 | 0.0903 | 0.0807 | 0.0724 | 0.0365 | 0.0368 | 0.0533 | 0.0347 | 0.0420 |
| 900 | 0.1350 | 0.1208 | 0.1084 | 0.0545 | 0.0551 | 0.0799 | 0.0520 | 0.0630 |

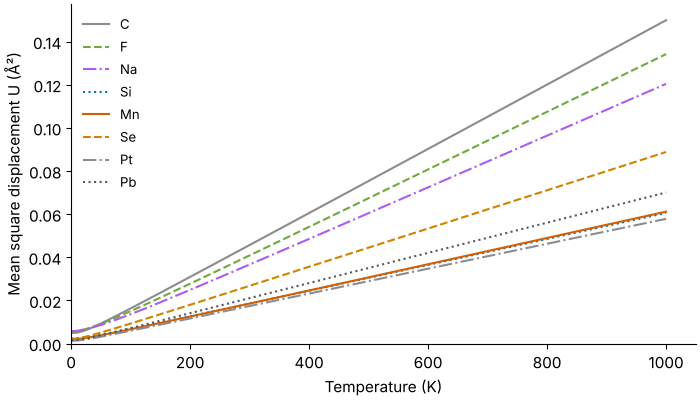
The harmonic mean square displacement along one direction in S163, averaged over directions and over each element's atoms. What remains at 0 K is zero-point motion.

#### The strongest X-ray line, worked through

For 0 1 0, d = 8.0833 Å, so 2θ = 10.94° and sin θ/λ = 0.0619 per Å. Each element's sum is over its atoms in the calculated cell of 50, and holds their phases and thermal factors.

| Element | f (electrons) | Sum, real part | Imaginary part |
| --- | --- | --- | --- |
| C | 5.62 | −0.785 | 0.602 |
| F | 8.72 | −0.205 | 1.907 |
| Na | 10.39 | −0.879 | 0.057 |
| Si | 13.17 | −0.180 | 0.978 |
| Mn | 23.94 | 0.934 | −0.334 |
| Se | 32.93 | −0.817 | 0.558 |
| Pt | 76.39 | −0.112 | −0.965 |
| Pb | 80.16 | 2.179 | −0.603 |

Adding f times each sum gives |F| = 163.7 electrons. The line's strength is |F|² times the number of equivalent reflections, 2, times the Lorentz and polarisation factor (1 + cos²2θ)/(sin²θ·cos θ) = 217.3. Neutrons have the same form without the factor 1 + cos²2θ.

#### Lines

From 2θ = 3.1° to 70°, 560 distinct reflections reach 1% of the strongest for X-rays or for neutrons. These are the 150 strongest. Reflections that overlap are listed apart.

| h k l | d (Å) | 2θ (°) | Equivalents | X-ray F (electrons) | X-ray strength (strongest = 100) | Neutron F (fm) | Neutron strength (strongest = 100) |
| --- | --- | --- | --- | --- | --- | --- | --- |
| 1 0 0 | 8.6866 | 10.18 | 2 | 63.3 | 17.3 | 1.7 | 0.4 |
| 0 1 −1 | 8.5037 | 10.39 | 2 | 78.0 | 25.1 | 15.5 | 29.0 |
| 0 0 1 | 8.1828 | 10.80 | 2 | 156.7 | 93.9 | 21.6 | 52.2 |
| 0 1 0 | 8.0833 | 10.94 | 2 | 163.7 | 100.0 | 9.8 | 10.6 |
| 1 0 −1 | 6.9984 | 12.64 | 2 | 100.7 | 28.2 | 10.3 | 8.7 |
| 1 −1 0 | 6.9711 | 12.69 | 2 | 98.7 | 26.9 | 10.2 | 8.5 |
| 1 −1 1 | 6.1003 | 14.51 | 2 | 106.8 | 24.0 | 4.1 | 1.1 |
| 1 0 1 | 5.2736 | 16.80 | 2 | 126.1 | 24.8 | 8.7 | 3.5 |
| 0 2 −1 | 4.8039 | 18.45 | 2 | 86.9 | 9.7 | 27.4 | 29.2 |
| −1 1 1 | 4.7590 | 18.63 | 2 | 206.5 | 53.7 | 25.2 | 24.1 |
| 0 1 1 | 4.6299 | 19.15 | 2 | 128.2 | 19.6 | 19.1 | 13.2 |
| 1 1 −2 | 4.5684 | 19.41 | 2 | 238.8 | 66.0 | 26.2 | 24.2 |
| 1 −2 1 | 4.5456 | 19.51 | 2 | 222.9 | 56.9 | 35.0 | 42.8 |
| 2 −1 0 | 4.3703 | 20.30 | 2 | 150.2 | 23.8 | 6.3 | 1.3 |
| 2 0 −1 | 4.3683 | 20.31 | 2 | 42.6 | 1.9 | 34.7 | 38.7 |
| 2 0 0 | 4.3433 | 20.43 | 2 | 177.5 | 32.8 | 4.5 | 0.7 |
| 0 2 −2 | 4.2519 | 20.88 | 2 | 57.4 | 3.3 | 27.9 | 23.8 |
| 1 0 −2 | 4.1721 | 21.28 | 2 | 255.8 | 62.6 | 53.7 | 84.8 |
| 1 −2 0 | 4.1340 | 21.48 | 2 | 81.3 | 6.2 | 36.0 | 37.5 |
| 0 0 2 | 4.0914 | 21.70 | 2 | 271.2 | 67.6 | 57.6 | 94.0 |
| 0 2 0 | 4.0416 | 21.97 | 2 | 142.7 | 18.2 | 40.9 | 46.2 |
| 1 −1 2 | 3.9830 | 22.30 | 2 | 202.7 | 35.7 | 32.8 | 28.8 |
| 1 2 −1 | 3.9292 | 22.61 | 2 | 177.7 | 26.7 | 28.5 | 21.3 |
| 2 −1 1 | 3.8801 | 22.90 | 2 | 20.2 | 0.3 | 32.4 | 26.7 |
| 2 1 −1 | 3.8559 | 23.05 | 2 | 186.0 | 28.0 | 38.8 | 38.0 |
| −2 1 1 | 3.8303 | 23.20 | 2 | 168.5 | 22.7 | 20.4 | 10.3 |
| 1 2 −2 | 3.8073 | 23.35 | 2 | 206.8 | 33.8 | 24.7 | 15.0 |
| 1 1 1 | 3.6357 | 24.46 | 2 | 205.0 | 30.1 | 45.7 | 46.9 |
| 2 −2 1 | 3.5363 | 25.16 | 2 | 335.4 | 75.9 | 68.5 | 100.0 |
| 2 1 −2 | 3.5331 | 25.19 | 2 | 231.6 | 36.1 | 37.0 | 29.1 |
| 2 −2 0 | 3.4855 | 25.54 | 2 | 162.6 | 17.3 | 26.8 | 14.8 |
| 2 0 1 | 3.4609 | 25.72 | 2 | 195.9 | 24.7 | 43.9 | 39.3 |
| 2 1 0 | 3.4447 | 25.84 | 2 | 340.4 | 73.9 | 41.8 | 35.4 |
| 1 0 2 | 3.3608 | 26.50 | 2 | 218.3 | 28.8 | 21.0 | 8.5 |
| 1 2 0 | 3.3254 | 26.79 | 2 | 173.2 | 17.7 | 35.9 | 24.4 |
| 0 2 −3 | 3.2080 | 27.79 | 2 | 206.1 | 23.2 | 20.6 | 7.5 |
| −1 1 2 | 3.2010 | 27.85 | 2 | 154.4 | 13.0 | 30.4 | 16.2 |
| 1 1 −3 | 3.1878 | 27.97 | 2 | 209.2 | 23.6 | 26.2 | 12.0 |
| −1 2 1 | 3.1863 | 27.98 | 2 | 276.7 | 41.3 | 12.7 | 2.8 |
| 0 3 −2 | 3.1779 | 28.06 | 2 | 168.6 | 15.2 | 36.0 | 22.4 |
| 1 2 −3 | 3.1149 | 28.64 | 2 | 165.3 | 14.0 | 19.6 | 6.4 |
| 0 3 −1 | 3.1092 | 28.69 | 2 | 332.0 | 56.3 | 41.0 | 27.8 |
| 1 −3 2 | 3.1028 | 28.75 | 2 | 286.3 | 41.7 | 31.9 | 16.8 |
| 2 2 −2 | 3.0267 | 29.49 | 2 | 258.1 | 32.1 | 27.1 | 11.6 |
| 2 −1 2 | 3.0103 | 29.65 | 2 | 161.6 | 12.4 | 8.2 | 1.1 |
| 2 2 −1 | 2.9785 | 29.98 | 2 | 204.4 | 19.4 | 35.6 | 19.4 |
| −2 2 1 | 2.9549 | 30.22 | 2 | 200.5 | 18.4 | 6.9 | 0.7 |
| 1 −2 3 | 2.9139 | 30.66 | 2 | 214.8 | 20.5 | 21.4 | 6.7 |
| −3 1 1 | 2.9028 | 30.78 | 2 | 305.4 | 41.0 | 38.8 | 21.8 |
| 2 −3 1 | 2.8384 | 31.49 | 2 | 226.6 | 21.5 | 37.8 | 19.9 |
| 0 3 −3 | 2.8346 | 31.54 | 2 | 191.9 | 15.4 | 37.0 | 19.0 |
| 3 −1 1 | 2.7475 | 32.56 | 2 | 261.2 | 26.5 | 16.2 | 3.4 |
| 1 3 −1 | 2.7434 | 32.61 | 2 | 95.5 | 3.5 | 31.4 | 12.8 |
| 3 1 −1 | 2.7345 | 32.72 | 2 | 19.8 | 0.2 | 32.7 | 13.9 |
| 1 −3 3 | 2.7009 | 33.14 | 2 | 184.0 | 12.7 | 11.8 | 1.8 |
| 1 1 2 | 2.6294 | 34.07 | 2 | 193.2 | 13.2 | 31.1 | 11.6 |
| 1 2 1 | 2.6175 | 34.23 | 2 | 162.3 | 9.2 | 36.8 | 16.1 |
| −3 1 2 | 2.5272 | 35.49 | 2 | 224.1 | 16.2 | 31.6 | 11.1 |
| 2 −2 3 | 2.4627 | 36.45 | 2 | 129.4 | 5.1 | 62.6 | 41.5 |
| 1 2 −4 | 2.4469 | 36.70 | 2 | 60.4 | 1.1 | 52.0 | 28.4 |
| 2 3 −2 | 2.4338 | 36.90 | 2 | 44.9 | 0.6 | 45.0 | 21.0 |
| 0 2 −4 | 2.4333 | 36.91 | 2 | 44.3 | 0.6 | 35.8 | 13.3 |
| 1 0 3 | 2.4184 | 37.15 | 2 | 143.0 | 6.0 | 62.5 | 40.1 |
| 3 1 −3 | 2.3989 | 37.46 | 2 | 86.0 | 2.1 | 42.9 | 18.6 |
| 1 −4 1 | 2.3359 | 38.51 | 2 | 50.3 | 0.7 | 36.0 | 12.4 |
| 3 0 −3 | 2.3328 | 38.56 | 2 | 191.6 | 9.9 | 48.7 | 22.7 |
| 3 −1 2 | 2.3301 | 38.61 | 2 | 64.6 | 1.1 | 36.4 | 12.6 |
| 1 3 −4 | 2.3194 | 38.79 | 2 | 119.6 | 3.8 | 60.3 | 34.4 |
| 0 2 2 | 2.3150 | 38.87 | 2 | 156.3 | 6.5 | 37.8 | 13.5 |
| 3 2 −1 | 2.3114 | 38.93 | 2 | 17.6 | 0.1 | 50.3 | 23.8 |
| 2 3 −1 | 2.3015 | 39.11 | 2 | 73.5 | 1.4 | 51.8 | 25.0 |
| −2 1 3 | 2.2979 | 39.17 | 2 | 100.5 | 2.6 | 53.4 | 26.6 |
| 2 2 −4 | 2.2842 | 39.42 | 2 | 264.4 | 17.9 | 94.3 | 81.9 |
| 2 −4 2 | 2.2728 | 39.62 | 2 | 214.4 | 11.6 | 90.4 | 74.5 |
| 2 1 −4 | 2.2621 | 39.82 | 2 | 162.2 | 6.6 | 79.9 | 57.8 |
| 4 −1 0 | 2.2621 | 39.82 | 2 | 209.8 | 11.0 | 95.1 | 81.7 |
| −4 1 1 | 2.2605 | 39.85 | 2 | 284.9 | 20.3 | 69.5 | 43.6 |
| 2 −4 1 | 2.2423 | 40.18 | 2 | 196.0 | 9.4 | 79.0 | 55.5 |
| 1 −3 4 | 2.2351 | 40.32 | 2 | 86.1 | 1.8 | 51.9 | 23.8 |
| 0 3 1 | 2.2255 | 40.50 | 2 | 137.9 | 4.6 | 41.9 | 15.4 |
| 1 4 −2 | 2.2197 | 40.61 | 2 | 193.8 | 9.0 | 71.7 | 44.8 |
| 2 1 2 | 2.1931 | 41.13 | 2 | 244.0 | 13.9 | 83.2 | 59.0 |
| 4 −2 0 | 2.1852 | 41.28 | 2 | 109.8 | 2.8 | 47.0 | 18.7 |
| 2 2 1 | 2.1851 | 41.28 | 2 | 215.1 | 10.7 | 68.6 | 39.9 |
| 4 0 −2 | 2.1842 | 41.30 | 2 | 147.3 | 5.0 | 75.6 | 48.4 |
| −3 2 2 | 2.1751 | 41.48 | 2 | 100.2 | 2.3 | 44.9 | 16.9 |
| 4 0 0 | 2.1716 | 41.55 | 2 | 152.2 | 5.3 | 46.4 | 18.0 |
| 1 0 −4 | 2.1266 | 42.47 | 2 | 299.3 | 19.4 | 60.0 | 29.0 |
| −3 1 3 | 2.1112 | 42.80 | 2 | 123.5 | 3.3 | 54.1 | 23.3 |
| 4 −1 1 | 2.1080 | 42.87 | 2 | 137.1 | 4.0 | 54.5 | 23.5 |
| −3 3 1 | 2.1032 | 42.97 | 2 | 28.7 | 0.2 | 41.5 | 13.6 |
| 3 2 0 | 2.0926 | 43.20 | 2 | 200.4 | 8.4 | 59.1 | 27.3 |
| 1 2 2 | 2.0790 | 43.49 | 2 | 336.9 | 23.3 | 86.4 | 57.7 |
| 2 −4 0 | 2.0670 | 43.76 | 2 | 48.7 | 0.5 | 49.1 | 18.4 |
| 1 4 −4 | 2.0613 | 43.89 | 2 | 116.1 | 2.7 | 54.2 | 22.4 |
| 3 −2 3 | 2.0477 | 44.20 | 2 | 178.8 | 6.3 | 60.8 | 27.8 |
| 3 1 −4 | 2.0473 | 44.20 | 2 | 259.4 | 13.3 | 34.0 | 8.7 |
| 3 −4 2 | 2.0266 | 44.68 | 2 | 287.9 | 16.0 | 96.0 | 68.0 |
| 3 3 −2 | 2.0266 | 44.68 | 2 | 152.4 | 4.5 | 56.0 | 23.2 |
| 1 1 3 | 2.0265 | 44.68 | 2 | 187.7 | 6.8 | 41.2 | 12.5 |
| 1 3 1 | 2.0126 | 45.01 | 2 | 145.1 | 4.0 | 60.4 | 26.6 |
| 4 0 −3 | 1.9873 | 45.61 | 2 | 106.7 | 2.1 | 42.5 | 12.9 |
| 2 4 −2 | 1.9646 | 46.17 | 2 | 171.3 | 5.3 | 70.3 | 34.5 |
| 1 3 −5 | 1.9489 | 46.56 | 2 | 334.5 | 19.7 | 79.0 | 42.8 |
| 0 3 −5 | 1.9428 | 46.72 | 2 | 138.1 | 3.3 | 46.3 | 14.6 |
| 3 0 −4 | 1.9426 | 46.72 | 2 | 202.3 | 7.2 | 44.2 | 13.4 |
| 4 −2 2 | 1.9401 | 46.79 | 2 | 260.6 | 11.8 | 79.4 | 42.9 |
| 3 −1 3 | 1.9398 | 46.79 | 2 | 269.4 | 12.6 | 63.0 | 27.0 |
| 3 −4 0 | 1.9302 | 47.04 | 2 | 313.3 | 16.9 | 88.0 | 52.3 |
| −2 2 3 | 1.9296 | 47.06 | 2 | 173.8 | 5.2 | 69.0 | 32.1 |
| −1 3 2 | 1.9255 | 47.16 | 2 | 201.8 | 7.0 | 56.5 | 21.4 |
| 2 −4 4 | 1.9153 | 47.43 | 2 | 194.3 | 6.4 | 56.1 | 20.9 |
| 3 −4 3 | 1.9041 | 47.73 | 2 | 61.6 | 0.6 | 46.3 | 14.1 |
| 2 4 −4 | 1.9037 | 47.74 | 2 | 179.9 | 5.4 | 58.0 | 22.2 |
| 2 2 −5 | 1.8976 | 47.90 | 2 | 60.7 | 0.6 | 44.6 | 13.0 |
| 0 4 −5 | 1.8569 | 49.02 | 2 | 236.0 | 8.7 | 68.6 | 29.6 |
| 1 4 0 | 1.8568 | 49.02 | 2 | 229.2 | 8.2 | 57.7 | 21.0 |
| −1 1 4 | 1.8440 | 49.38 | 2 | 109.0 | 1.8 | 58.4 | 21.2 |
| −2 1 4 | 1.8418 | 49.45 | 2 | 80.2 | 1.0 | 49.3 | 15.1 |
| −3 2 3 | 1.8394 | 49.51 | 2 | 196.3 | 5.9 | 70.2 | 30.5 |
| 1 4 −5 | 1.8370 | 49.59 | 2 | 204.2 | 6.4 | 60.6 | 22.7 |
| −3 3 2 | 1.8356 | 49.62 | 2 | 107.7 | 1.8 | 47.6 | 14.0 |
| 1 5 −3 | 1.8236 | 49.97 | 2 | 191.6 | 5.5 | 59.5 | 21.6 |
| 2 1 3 | 1.7830 | 51.19 | 2 | 168.8 | 4.0 | 61.5 | 22.1 |
| 0 1 4 | 1.7680 | 51.66 | 2 | 153.0 | 3.3 | 47.0 | 12.7 |
| 4 1 1 | 1.7631 | 51.81 | 2 | 245.0 | 8.3 | 65.6 | 24.7 |
| −3 1 4 | 1.7623 | 51.84 | 2 | 225.3 | 7.0 | 46.3 | 12.3 |
| 5 0 0 | 1.7373 | 52.64 | 2 | 160.9 | 3.5 | 46.9 | 12.3 |
| 3 1 −5 | 1.7322 | 52.81 | 2 | 144.1 | 2.7 | 51.1 | 14.5 |
| 5 −2 1 | 1.7311 | 52.84 | 2 | 126.0 | 2.1 | 49.4 | 13.6 |
| 3 −4 4 | 1.7200 | 53.21 | 2 | 303.5 | 12.0 | 62.2 | 21.2 |
| 0 5 −5 | 1.7007 | 53.86 | 2 | 210.4 | 5.6 | 71.4 | 27.5 |
| −4 3 2 | 1.6901 | 54.23 | 2 | 157.9 | 3.1 | 57.9 | 17.9 |
| −5 2 2 | 1.6657 | 55.09 | 2 | 233.4 | 6.5 | 54.2 | 15.3 |
| 5 0 1 | 1.6114 | 57.11 | 2 | 268.5 | 8.0 | 65.4 | 21.0 |
| 5 −3 2 | 1.6047 | 57.37 | 2 | 238.9 | 6.3 | 60.7 | 18.0 |
| 1 −6 4 | 1.5961 | 57.71 | 2 | 259.1 | 7.3 | 61.9 | 18.5 |
| 5 1 −4 | 1.5725 | 58.66 | 2 | 228.9 | 5.5 | 77.0 | 28.0 |
| −3 2 4 | 1.5625 | 59.08 | 2 | 204.5 | 4.3 | 54.1 | 13.7 |
| 5 −4 2 | 1.5380 | 60.11 | 2 | 216.4 | 4.6 | 52.1 | 12.3 |
| 4 −4 4 | 1.5251 | 60.68 | 2 | 119.5 | 1.4 | 58.3 | 15.2 |
| 3 4 0 | 1.4746 | 62.99 | 2 | 194.9 | 3.4 | 60.1 | 15.3 |
| 0 1 5 | 1.4575 | 63.81 | 2 | 238.5 | 4.9 | 66.8 | 18.6 |
| 2 −4 6 | 1.4570 | 63.84 | 2 | 223.2 | 4.3 | 55.2 | 12.7 |
| 5 3 −2 | 1.4551 | 63.93 | 2 | 54.8 | 0.3 | 65.1 | 17.6 |
| 5 3 −4 | 1.4504 | 64.16 | 2 | 153.3 | 2.0 | 54.8 | 12.4 |
| 1 0 −6 | 1.4082 | 66.32 | 2 | 124.8 | 1.2 | 63.8 | 16.0 |
| −2 3 4 | 1.3913 | 67.24 | 2 | 185.7 | 2.7 | 57.9 | 12.9 |
| 5 −3 4 | 1.3523 | 69.45 | 2 | 247.2 | 4.4 | 71.1 | 18.7 |
| 0 6 0 | 1.3472 | 69.75 | 2 | 59.7 | 0.3 | 58.6 | 12.6 |

### Limits

As a test, six supercells were drawn from the harmonic phonons' own distribution of displacements, with zero-point motion. This is the rms force that the harmonic constants miss in them, as a share of the whole, at the first of 100, 300 and 600 K where it passes 40%. The test's supercell is smaller than the phonons', and has harmonic constants of its own. A large share need not shift an element's mean frequency much.

| T (K) | All atoms of S163 | C | F | Na | Si | Mn | Se | Pt | Pb |
| --- | --- | --- | --- | --- | --- | --- | --- | --- | --- |
| 300 | 55% | 33% | 61% | 89% | 27% | 25% | 52% | 23% | 54% |

Texture, absorption, anomalous scattering and diffuse scattering are left out. The neutron pattern is the nuclei's alone, with no magnetic lines. In S163 55% of the rms force at 300 K isn't harmonic, so its values at that temperature and above are rough. No separate long-range electric term is added to the phonons, so the splitting of longitudinal from transverse optical modes is missing at Γ and rough near it. Fluorescence from Mn would raise the background at this wavelength (copper Kα₁).

## Local structure and the atoms' vibrations of polymorph S163

The phonons here are calculated in the learned interatomic potential that was used for the structure search.

Total scattering and X-ray absorption fine structure see distances between atoms, blurred by vibration. Neighbours tend to move together, so the blur is less than their separate motions would give. For two atoms joined by the unit vector d, the mean square relative displacement is σ² = d·U₁·d + d·U₂·d − 2⟨(d·u₁)(d·u₂)⟩, where U is an atom's own mean square displacement and the last term is summed over all the phonons with their phases.

### Polymorph S163

The phonons are the learned potential's, from a supercell of 2850 atoms and a mesh of 6×6×8 wave vectors. Distances are those of its static structure, with no thermal expansion.

#### Near contacts

Each row is a set of contacts that symmetry makes equal, in the first shell of its two elements. Two elements are listed if their shortest distance is within 1.25 times the larger of their nearest-neighbour distances. A shell ends at the widest gap in their distances that begins within 1.35 times the shortest. σ² is in Å². The last column is the share of the two atoms' separate motion at 300 K that their moving together removes.

| Pair | Length (Å) | In the primitive cell | σ² at 20 K | σ² at 100 K | σ² at 200 K | σ² at 300 K | σ² at 450 K | σ² at 600 K | Correlation |
| --- | --- | --- | --- | --- | --- | --- | --- | --- | --- |
| C–F | 1.310 | 1 | 0.0019 | 0.0019 | 0.0019 | 0.0019 | 0.0020 | 0.0022 | 96% |
| C–F | 1.315 | 1 | 0.0019 | 0.0019 | 0.0019 | 0.0019 | 0.0020 | 0.0022 | 98% |
| C–F | 1.316 | 1 | 0.0019 | 0.0019 | 0.0019 | 0.0020 | 0.0021 | 0.0022 | 98% |
| C–F | 1.321 | 1 | 0.0019 | 0.0019 | 0.0019 | 0.0020 | 0.0021 | 0.0022 | 98% |
| Na–F | 2.210 | 1 | 0.0056 | 0.0065 | 0.0091 | 0.0122 | 0.0173 | 0.0226 | 81% |
| Na–F | 2.235 | 1 | 0.0055 | 0.0068 | 0.0095 | 0.0129 | 0.0184 | 0.0240 | 71% |
| Na–F | 2.249 | 1 | 0.0061 | 0.0074 | 0.0106 | 0.0145 | 0.0208 | 0.0272 | 69% |
| Na–F | 2.267 | 1 | 0.0062 | 0.0076 | 0.0111 | 0.0152 | 0.0217 | 0.0285 | 69% |
| Na–F | 2.276 | 1 | 0.0065 | 0.0077 | 0.0111 | 0.0152 | 0.0218 | 0.0286 | 65% |
| Na–F | 2.283 | 1 | 0.0063 | 0.0079 | 0.0117 | 0.0162 | 0.0233 | 0.0305 | 61% |
| Na–F | 2.284 | 1 | 0.0073 | 0.0091 | 0.0137 | 0.0191 | 0.0277 | 0.0364 | 84% |
| Na–F | 2.289 | 1 | 0.0069 | 0.0081 | 0.0116 | 0.0159 | 0.0229 | 0.0300 | 70% |
| Na–F | 2.294 | 1 | 0.0061 | 0.0075 | 0.0110 | 0.0151 | 0.0217 | 0.0285 | 59% |
| Na–F | 2.312 | 1 | 0.0078 | 0.0107 | 0.0168 | 0.0237 | 0.0346 | 0.0456 | 58% |
| Na–F | 2.330 | 1 | 0.0083 | 0.0115 | 0.0184 | 0.0262 | 0.0382 | 0.0505 | 75% |
| Na–F | 2.334 | 1 | 0.0076 | 0.0092 | 0.0136 | 0.0188 | 0.0272 | 0.0358 | 54% |
| Na–F | 2.335 | 1 | 0.0076 | 0.0092 | 0.0137 | 0.0190 | 0.0275 | 0.0362 | 60% |
| Na–F | 2.336 | 1 | 0.0077 | 0.0093 | 0.0139 | 0.0193 | 0.0280 | 0.0368 | 69% |
| Na–F | 2.351 | 1 | 0.0078 | 0.0119 | 0.0197 | 0.0282 | 0.0414 | 0.0547 | 46% |
| Na–F | 2.376 | 1 | 0.0079 | 0.0109 | 0.0173 | 0.0245 | 0.0357 | 0.0471 | 52% |
| Na–F | 2.376 | 1 | 0.0085 | 0.0129 | 0.0215 | 0.0308 | 0.0452 | 0.0598 | 45% |
| Na–F | 2.388 | 1 | 0.0085 | 0.0114 | 0.0180 | 0.0254 | 0.0371 | 0.0490 | 51% |
| Na–F | 2.404 | 1 | 0.0088 | 0.0126 | 0.0203 | 0.0290 | 0.0425 | 0.0561 | 59% |
| Na–F | 2.487 | 1 | 0.0115 | 0.0215 | 0.0383 | 0.0559 | 0.0828 | 0.1099 | 41% |
| Na–F | 2.490 | 1 | 0.0098 | 0.0148 | 0.0245 | 0.0352 | 0.0518 | 0.0686 | 35% |
| Na–F | 2.561 | 1 | 0.0190 | 0.0496 | 0.0945 | 0.1403 | 0.2094 | 0.2787 | −3% |
| Na–F | 2.561 | 1 | 0.0112 | 0.0189 | 0.0328 | 0.0476 | 0.0703 | 0.0933 | 21% |
| Na–F | 2.583 | 1 | 0.0132 | 0.0253 | 0.0455 | 0.0667 | 0.0991 | 0.1316 | 12% |
| Na–F | 2.602 | 1 | 0.0265 | 0.0818 | 0.1586 | 0.2364 | 0.3536 | 0.4710 | −36% |
| Na–F | 2.638 | 1 | 0.0110 | 0.0171 | 0.0291 | 0.0421 | 0.0621 | 0.0823 | 18% |
| Na–F | 2.668 | 1 | 0.0134 | 0.0261 | 0.0471 | 0.0692 | 0.1027 | 0.1364 | −2% |
| Na–F | 2.786 | 1 | 0.0168 | 0.0456 | 0.0868 | 0.1287 | 0.1921 | 0.2557 | 10% |
| Na–F | 2.866 | 1 | 0.0151 | 0.0368 | 0.0685 | 0.1013 | 0.1509 | 0.2007 | 1% |
| Si–F | 1.661 | 1 | 0.0020 | 0.0021 | 0.0021 | 0.0023 | 0.0027 | 0.0032 | 93% |
| Si–F | 1.663 | 1 | 0.0021 | 0.0021 | 0.0022 | 0.0024 | 0.0028 | 0.0033 | 94% |
| Si–F | 1.679 | 1 | 0.0021 | 0.0022 | 0.0022 | 0.0024 | 0.0029 | 0.0034 | 93% |
| Si–F | 1.691 | 1 | 0.0023 | 0.0023 | 0.0024 | 0.0026 | 0.0031 | 0.0038 | 94% |
| Si–F | 1.700 | 1 | 0.0023 | 0.0024 | 0.0025 | 0.0028 | 0.0034 | 0.0041 | 93% |
| Si–F | 1.713 | 1 | 0.0025 | 0.0025 | 0.0027 | 0.0031 | 0.0038 | 0.0046 | 92% |
| Mn–F | 1.780 | 1 | 0.0020 | 0.0020 | 0.0021 | 0.0023 | 0.0028 | 0.0035 | 93% |
| Mn–F | 1.787 | 1 | 0.0020 | 0.0020 | 0.0021 | 0.0023 | 0.0027 | 0.0033 | 95% |
| Mn–F | 1.805 | 1 | 0.0021 | 0.0021 | 0.0023 | 0.0025 | 0.0031 | 0.0039 | 92% |
| Mn–F | 1.815 | 1 | 0.0021 | 0.0021 | 0.0022 | 0.0024 | 0.0030 | 0.0036 | 95% |
| Mn–F | 1.823 | 1 | 0.0022 | 0.0022 | 0.0024 | 0.0028 | 0.0035 | 0.0043 | 91% |
| Mn–F | 1.850 | 1 | 0.0023 | 0.0024 | 0.0026 | 0.0030 | 0.0038 | 0.0047 | 91% |
| Se–F | 1.706 | 1 | 0.0016 | 0.0016 | 0.0017 | 0.0018 | 0.0022 | 0.0026 | 95% |
| Se–F | 1.751 | 1 | 0.0020 | 0.0023 | 0.0028 | 0.0034 | 0.0045 | 0.0056 | 95% |
| Se–F | 1.798 | 1 | 0.0020 | 0.0021 | 0.0022 | 0.0025 | 0.0032 | 0.0039 | 96% |
| Se–F | 1.848 | 1 | 0.0025 | 0.0026 | 0.0030 | 0.0036 | 0.0047 | 0.0060 | 95% |
| Se–F | 2.084 | 1 | 0.0054 | 0.0089 | 0.0149 | 0.0213 | 0.0313 | 0.0414 | 73% |
| Pt–F | 1.907 | 1 | 0.0016 | 0.0016 | 0.0016 | 0.0018 | 0.0021 | 0.0026 | 94% |
| Pt–F | 1.912 | 1 | 0.0016 | 0.0016 | 0.0017 | 0.0018 | 0.0022 | 0.0027 | 96% |
| Pt–F | 1.913 | 1 | 0.0016 | 0.0016 | 0.0017 | 0.0019 | 0.0023 | 0.0028 | 94% |
| Pt–F | 1.918 | 1 | 0.0016 | 0.0016 | 0.0017 | 0.0018 | 0.0022 | 0.0027 | 94% |
| Pt–F | 1.924 | 1 | 0.0016 | 0.0016 | 0.0017 | 0.0019 | 0.0023 | 0.0028 | 94% |
| Pt–F | 1.930 | 1 | 0.0017 | 0.0017 | 0.0018 | 0.0020 | 0.0024 | 0.0030 | 95% |
| Pt–F | 1.930 | 1 | 0.0016 | 0.0016 | 0.0017 | 0.0019 | 0.0023 | 0.0028 | 94% |
| Pt–F | 1.943 | 1 | 0.0017 | 0.0017 | 0.0018 | 0.0020 | 0.0025 | 0.0030 | 93% |
| Pt–F | 1.943 | 1 | 0.0017 | 0.0017 | 0.0018 | 0.0021 | 0.0025 | 0.0031 | 96% |
| Pt–F | 1.943 | 1 | 0.0017 | 0.0018 | 0.0019 | 0.0021 | 0.0026 | 0.0031 | 94% |
| Pt–F | 1.946 | 1 | 0.0017 | 0.0018 | 0.0019 | 0.0021 | 0.0026 | 0.0031 | 93% |
| Pt–F | 1.957 | 1 | 0.0018 | 0.0018 | 0.0019 | 0.0022 | 0.0027 | 0.0033 | 94% |
| Pb–F | 2.200 | 1 | 0.0029 | 0.0032 | 0.0040 | 0.0052 | 0.0072 | 0.0094 | 89% |
| Pb–F | 2.235 | 1 | 0.0030 | 0.0032 | 0.0041 | 0.0053 | 0.0074 | 0.0096 | 90% |
| Pb–F | 2.283 | 1 | 0.0036 | 0.0042 | 0.0059 | 0.0079 | 0.0112 | 0.0147 | 81% |
| Pb–F | 2.324 | 1 | 0.0037 | 0.0042 | 0.0059 | 0.0079 | 0.0113 | 0.0147 | 83% |
| Pb–F | 2.347 | 1 | 0.0042 | 0.0051 | 0.0074 | 0.0103 | 0.0148 | 0.0194 | 72% |
| Pb–F | 2.365 | 1 | 0.0054 | 0.0088 | 0.0150 | 0.0215 | 0.0317 | 0.0420 | 64% |
| Pb–F | 2.373 | 1 | 0.0033 | 0.0045 | 0.0069 | 0.0096 | 0.0139 | 0.0182 | 74% |
| Pb–F | 2.413 | 1 | 0.0038 | 0.0048 | 0.0071 | 0.0099 | 0.0142 | 0.0186 | 79% |
| Pb–F | 2.443 | 1 | 0.0041 | 0.0054 | 0.0082 | 0.0114 | 0.0165 | 0.0217 | 70% |
| Pb–F | 2.453 | 1 | 0.0037 | 0.0057 | 0.0093 | 0.0132 | 0.0193 | 0.0254 | 72% |
| Pb–F | 2.463 | 1 | 0.0055 | 0.0081 | 0.0132 | 0.0189 | 0.0277 | 0.0366 | 57% |
| Pb–F | 2.513 | 1 | 0.0045 | 0.0065 | 0.0103 | 0.0146 | 0.0213 | 0.0281 | 53% |
| Pb–F | 2.544 | 1 | 0.0052 | 0.0077 | 0.0126 | 0.0180 | 0.0264 | 0.0349 | 61% |
| Pb–F | 2.547 | 1 | 0.0043 | 0.0065 | 0.0107 | 0.0152 | 0.0222 | 0.0294 | 53% |
| Pb–F | 2.570 | 1 | 0.0046 | 0.0074 | 0.0123 | 0.0177 | 0.0259 | 0.0343 | 54% |
| Pb–F | 2.571 | 1 | 0.0048 | 0.0072 | 0.0117 | 0.0167 | 0.0245 | 0.0323 | 63% |
| Pb–F | 2.621 | 1 | 0.0053 | 0.0077 | 0.0126 | 0.0180 | 0.0263 | 0.0348 | 62% |
| Pb–F | 2.638 | 1 | 0.0059 | 0.0092 | 0.0155 | 0.0224 | 0.0330 | 0.0437 | 48% |
| Pb–F | 2.679 | 1 | 0.0054 | 0.0085 | 0.0143 | 0.0206 | 0.0303 | 0.0402 | 57% |
| Pb–F | 2.680 | 1 | 0.0060 | 0.0100 | 0.0173 | 0.0250 | 0.0370 | 0.0490 | 52% |
| Pb–F | 2.690 | 1 | 0.0058 | 0.0105 | 0.0184 | 0.0268 | 0.0395 | 0.0524 | 49% |
| Pb–F | 2.703 | 1 | 0.0060 | 0.0093 | 0.0157 | 0.0226 | 0.0332 | 0.0440 | 42% |
| Pb–F | 2.720 | 1 | 0.0060 | 0.0108 | 0.0190 | 0.0276 | 0.0407 | 0.0540 | 43% |
| Pb–F | 2.751 | 1 | 0.0069 | 0.0127 | 0.0225 | 0.0328 | 0.0486 | 0.0645 | 55% |
| Pb–F | 2.776 | 1 | 0.0064 | 0.0115 | 0.0203 | 0.0295 | 0.0437 | 0.0580 | 51% |
| Pb–F | 2.804 | 1 | 0.0077 | 0.0181 | 0.0336 | 0.0496 | 0.0737 | 0.0980 | 41% |
| Pb–F | 2.807 | 1 | 0.0061 | 0.0140 | 0.0257 | 0.0377 | 0.0560 | 0.0743 | 19% |
| Pb–F | 2.829 | 1 | 0.0073 | 0.0156 | 0.0284 | 0.0416 | 0.0618 | 0.0821 | 21% |

Where a shell is narrow, a measurement sees its thermal σ² and the static variance of its lengths added together. By kind, and split at any gap of over 0.2 Å, these are:

| Pair | Contacts in the primitive cell | Mean length (Å) | Static variance (Å²) | Thermal σ² at 20 K (Å²) | At 300 K | Range of lengths (Å) | Range of σ² at 300 K |
| --- | --- | --- | --- | --- | --- | --- | --- |
| C–F | 4 | 1.315 | 0.0000 | 0.0019 | 0.0019 | 1.310 to 1.321 | 0.0019 to 0.0020 |
| Na–F | 29 | 2.420 | 0.0284 | 0.0098 | 0.0450 | 2.210 to 2.866 | 0.0122 to 0.2364 |
| Si–F | 6 | 1.684 | 0.0004 | 0.0022 | 0.0026 | 1.661 to 1.713 | 0.0023 to 0.0031 |
| Mn–F | 6 | 1.810 | 0.0005 | 0.0021 | 0.0025 | 1.780 to 1.850 | 0.0023 to 0.0030 |
| Se–F from 1.71 Å | 4 | 1.776 | 0.0028 | 0.0020 | 0.0028 | 1.706 to 1.848 | 0.0018 to 0.0036 |
| Se–F from 2.08 Å | 1 | 2.084 | 0.0000 | 0.0054 | 0.0213 | 2.084 to 2.084 | 0.0213 to 0.0213 |
| Pt–F | 12 | 1.931 | 0.0002 | 0.0017 | 0.0020 | 1.907 to 1.957 | 0.0018 to 0.0022 |
| Pb–F | 28 | 2.548 | 0.0328 | 0.0050 | 0.0199 | 2.200 to 2.829 | 0.0052 to 0.0496 |

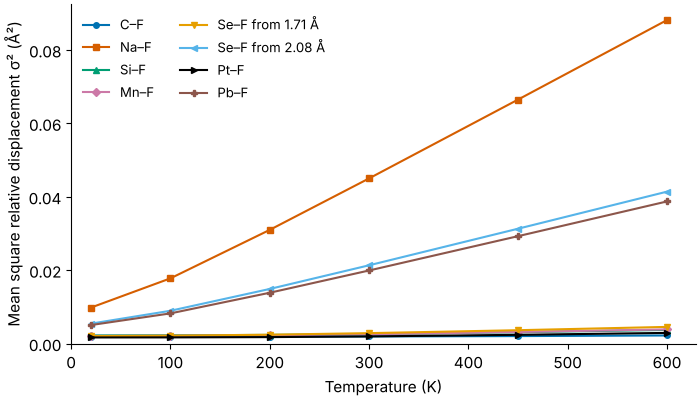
The mean σ² of each kind of near contact in S163. A stiff bond has a small value that rises slowly.

#### Pair distribution

Every pair within 13.5 Å adds a Gaussian of variance σ² at its distance. With ρᵢⱼ(r) the pairs of two elements per Å and per atom, each counted from both of its atoms, ρ the atoms per Å³ and w an element's weight, G(r) = Σ wᵢ·wⱼ·ρᵢⱼ(r)/(⟨w⟩²·r) − 4πr·ρ. Here ρ = 1/14.215. For X-rays w is taken as the atomic number, and for neutrons it is the natural element's scattering length in pymatgen's table. That length is negative for Mn, whose pairs with the other elements give negative peaks. At 300 K, in 1/Å²:

| r (Å) | X-rays | neutrons |
| --- | --- | --- |
| 1.20 | −1.05 | −1.02 |
| 1.30 | −0.99 | 0.02 |
| 1.40 | −1.21 | −1.05 |
| 1.50 | −1.32 | −1.32 |
| 1.60 | −1.28 | −1.16 |
| 1.70 | −0.73 | −0.41 |
| 1.80 | −0.48 | −1.48 |
| 1.90 | 2.20 | 1.24 |
| 2.00 | −0.30 | −0.50 |
| 2.10 | −1.35 | −0.83 |
| 2.20 | −0.71 | −0.14 |
| 2.30 | −0.22 | 0.52 |
| 2.40 | 0.04 | 1.22 |
| 2.50 | −0.01 | 1.22 |
| 2.60 | −0.13 | 1.38 |
| 2.70 | −0.43 | 1.24 |
| 2.80 | −0.85 | 0.77 |
| 2.90 | −1.27 | 0.14 |
| 3.00 | −1.55 | −0.41 |
| 3.10 | −1.68 | −0.75 |
| 3.20 | −1.76 | −0.96 |
| 3.30 | −1.83 | −1.02 |
| 3.40 | −1.79 | −1.10 |
| 3.50 | −1.06 | −1.17 |
| 3.60 | 0.85 | −0.74 |
| 3.70 | 2.41 | −0.52 |
| 3.80 | 2.34 | −0.21 |
| 3.90 | 1.41 | −0.07 |
| 4.00 | 0.82 | −0.22 |
| 4.10 | 1.10 | 0.03 |
| 4.20 | 1.51 | 0.27 |
| 4.30 | 1.21 | 0.37 |
| 4.40 | 0.53 | 0.42 |
| 4.50 | 0.17 | 0.52 |
| 4.60 | 0.20 | 0.61 |
| 4.70 | 0.32 | 0.65 |
| 4.80 | 0.31 | 0.68 |
| 4.90 | 0.19 | 0.73 |
| 5.00 | 0.06 | 0.76 |
| 5.10 | −0.01 | 0.75 |
| 5.20 | −0.04 | 0.63 |
| 5.30 | −0.13 | 0.37 |
| 5.40 | −0.30 | 0.07 |
| 5.50 | −0.52 | −0.16 |
| 5.60 | −0.69 | −0.33 |
| 5.70 | −0.76 | −0.43 |
| 5.80 | −0.78 | −0.45 |
| 5.90 | −0.87 | −0.41 |
| 6.00 | −1.01 | −0.35 |
| 6.10 | −1.08 | −0.34 |
| 6.20 | −0.97 | −0.37 |
| 6.30 | −0.65 | −0.40 |
| 6.40 | −0.21 | −0.32 |
| 6.50 | 0.22 | −0.18 |
| 6.60 | 0.57 | −0.08 |
| 6.70 | 0.81 | −0.06 |
| 6.80 | 0.88 | −0.10 |
| 6.90 | 0.72 | −0.15 |
| 7.00 | 0.38 | −0.15 |
| 7.10 | 0.05 | −0.08 |
| 7.20 | −0.06 | 0.04 |
| 7.30 | 0.03 | 0.17 |
| 7.40 | 0.11 | 0.25 |
| 7.50 | 0.05 | 0.29 |
| 7.60 | −0.06 | 0.28 |
| 7.70 | −0.20 | 0.26 |
| 7.80 | −0.40 | 0.22 |
| 7.90 | −0.64 | 0.17 |
| 8.00 | −0.82 | 0.10 |

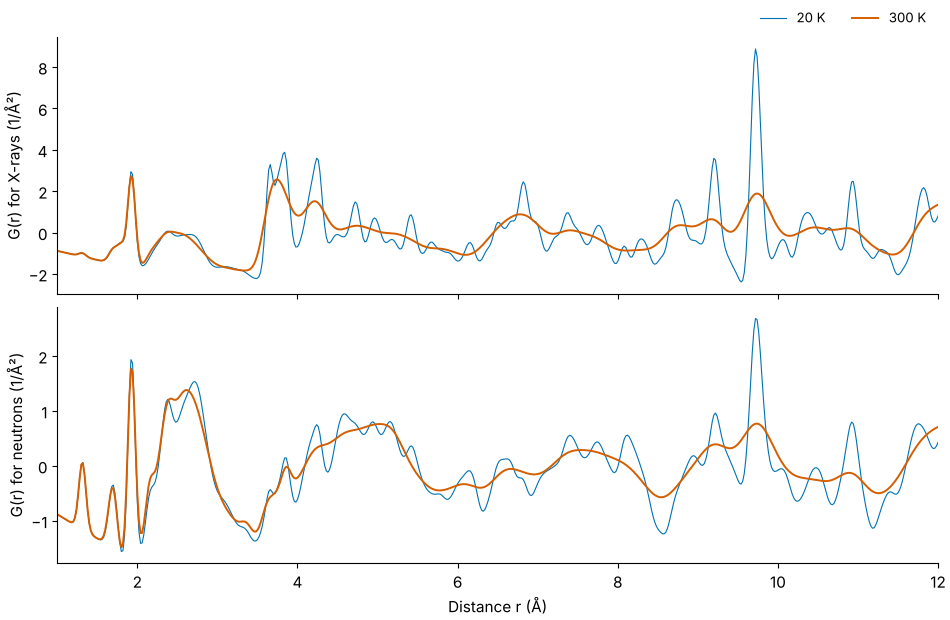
The reduced pair distribution function of S163 at 20 and 300 K, weighted for X-rays and for neutrons. The peaks' widths come from harmonic vibration alone, with no instrument's blur.

#### Kinetic energies and isotopes

An atom's kinetic energy K is half of its share of every mode's energy, and its mean force constant is its mass times its mean square angular frequency. K exceeds the classical 3kT/2 by an amount that, when hot, goes as the force constant over the mass, so among one element's sites the stiffest draws the heavy isotopes most. Modes too soft to count elsewhere are given their classical energy here. For a nominal isotope one unit heavier than the element's mean mass m, whether or not it has one, ln β = (K/kT − 3/2)/(m + 1), to first order in the mass. For the first site below at 300 K that is (104.580/25.852 − 1.5)/(12.01 + 1) = 195.63×10⁻³. Between two phases at equilibrium the difference of their 1000 ln β is the vibrational part of the fractionation, per thousand. In the heaviest elements the nucleus's size matters more.

| Element | Atoms | Nearest neighbour (Å) | K at 20 K (meV) | K at 300 K | K at 600 K | Force constant (N/m) | 1000 ln β at 300 K | At 600 K |
| --- | --- | --- | --- | --- | --- | --- | --- | --- |
| C | 1 | 1.310 | 99.206 | 104.580 | 120.624 | 940 | 195.63 | 64.02 |
| F | 1 | 2.235 | 22.843 | 44.046 | 80.275 | 83 | 10.19 | 2.63 |
| F | 1 | 1.310 | 37.016 | 55.824 | 87.592 | 327 | 32.97 | 9.71 |
| F | 1 | 1.691 | 33.054 | 49.991 | 83.599 | 187 | 21.69 | 5.84 |
| F | 1 | 1.679 | 34.456 | 50.877 | 84.117 | 204 | 23.40 | 6.35 |
| F | 1 | 1.700 | 31.958 | 49.350 | 83.233 | 176 | 20.45 | 5.49 |
| F | 1 | 1.661 | 34.385 | 51.017 | 84.236 | 208 | 23.67 | 6.46 |
| F | 1 | 1.315 | 37.309 | 55.995 | 87.668 | 329 | 33.30 | 9.78 |
| F | 1 | 2.200 | 21.343 | 43.286 | 79.876 | 71 | 8.72 | 2.24 |
| F | 1 | 1.912 | 30.228 | 48.658 | 82.889 | 165 | 19.11 | 5.16 |
| F | 1 | 1.943 | 30.250 | 48.165 | 82.570 | 155 | 18.16 | 4.85 |
| F | 1 | 1.823 | 28.433 | 47.273 | 82.074 | 139 | 16.43 | 4.37 |
| F | 1 | 1.787 | 28.840 | 47.768 | 82.379 | 149 | 17.39 | 4.66 |
| F | 1 | 1.805 | 28.920 | 47.453 | 82.174 | 142 | 16.78 | 4.47 |
| F | 1 | 1.815 | 28.769 | 47.485 | 82.190 | 143 | 16.84 | 4.48 |
| F | 1 | 1.918 | 30.223 | 48.659 | 82.889 | 165 | 19.11 | 5.16 |
| F | 1 | 1.943 | 28.750 | 47.884 | 82.449 | 151 | 17.61 | 4.73 |
| F | 1 | 1.848 | 25.084 | 45.729 | 81.215 | 112 | 13.44 | 3.54 |
| F | 1 | 2.283 | 22.593 | 43.415 | 79.930 | 72 | 8.97 | 2.30 |
| F | 1 | 1.957 | 30.057 | 47.837 | 82.371 | 148 | 17.52 | 4.66 |
| F | 1 | 1.930 | 29.712 | 48.077 | 82.538 | 154 | 17.99 | 4.82 |
| F | 1 | 1.913 | 30.127 | 48.607 | 82.863 | 165 | 19.01 | 5.13 |
| F | 1 | 1.943 | 28.635 | 47.590 | 82.269 | 146 | 17.04 | 4.56 |
| F | 1 | 1.798 | 27.853 | 47.563 | 82.255 | 145 | 16.99 | 4.54 |
| F | 1 | 1.751 | 29.002 | 48.266 | 82.665 | 158 | 18.35 | 4.94 |
| F | 1 | 1.907 | 30.741 | 49.105 | 83.161 | 174 | 19.97 | 5.42 |
| F | 1 | 1.946 | 30.696 | 48.301 | 82.632 | 157 | 18.42 | 4.91 |
| F | 1 | 1.930 | 30.840 | 48.718 | 82.897 | 165 | 19.23 | 5.17 |
| F | 1 | 1.924 | 28.751 | 47.989 | 82.519 | 154 | 17.82 | 4.80 |
| F | 1 | 2.084 | 20.336 | 43.065 | 79.771 | 68 | 8.29 | 2.14 |
| F | 1 | 1.706 | 36.513 | 52.268 | 84.930 | 230 | 26.09 | 7.13 |
| F | 1 | 1.850 | 28.434 | 46.904 | 81.837 | 131 | 15.72 | 4.14 |
| F | 1 | 1.780 | 28.215 | 47.587 | 82.288 | 146 | 17.04 | 4.58 |
| F | 1 | 1.713 | 31.494 | 48.953 | 82.994 | 168 | 19.68 | 5.26 |
| F | 1 | 1.663 | 32.319 | 50.017 | 83.671 | 190 | 21.74 | 5.91 |
| F | 1 | 1.321 | 36.910 | 55.502 | 87.318 | 316 | 32.35 | 9.44 |
| F | 1 | 1.316 | 37.593 | 55.787 | 87.507 | 323 | 32.90 | 9.62 |
| Na | 1 | 2.210 | 15.542 | 41.148 | 78.761 | 44 | 3.82 | 0.97 |
| Na | 1 | 2.235 | 18.686 | 42.169 | 79.289 | 64 | 5.47 | 1.40 |
| Na | 1 | 2.276 | 15.990 | 41.132 | 78.749 | 44 | 3.80 | 0.96 |
| Na | 1 | 2.289 | 12.844 | 40.463 | 78.411 | 31 | 2.72 | 0.69 |
| Si | 1 | 1.661 | 54.052 | 64.184 | 91.963 | 675 | 33.79 | 9.58 |
| Mn | 1 | 1.780 | 36.166 | 52.542 | 85.077 | 678 | 9.52 | 2.60 |
| Se | 1 | 1.706 | 25.329 | 46.811 | 81.884 | 557 | 3.89 | 1.05 |
| Pt | 1 | 1.912 | 18.449 | 44.248 | 80.505 | 938 | 1.08 | 0.29 |
| Pt | 1 | 1.907 | 18.362 | 44.142 | 80.441 | 917 | 1.06 | 0.28 |
| Pb | 1 | 2.200 | 7.748 | 39.617 | 77.985 | 142 | 0.16 | 0.04 |
| Pb | 1 | 2.283 | 7.115 | 39.383 | 77.863 | 102 | 0.11 | 0.03 |
| Pb | 1 | 2.347 | 7.199 | 39.356 | 77.849 | 97 | 0.11 | 0.03 |
| Pb | 1 | 2.324 | 7.300 | 39.390 | 77.867 | 103 | 0.11 | 0.03 |

### Limits

As a test, six supercells were drawn from the harmonic phonons' own distribution of displacements, with zero-point motion. This is the rms force that the harmonic constants miss in them, as a share of the whole, at the first of 100, 300 and 600 K where it passes 40%. The test's supercell is smaller than the phonons', and has harmonic constants of its own. A large share need not shift an element's mean frequency much.

| T (K) | All atoms of S163 | C | F | Na | Si | Mn | Se | Pt | Pb |
| --- | --- | --- | --- | --- | --- | --- | --- | --- | --- |
| 300 | 55% | 33% | 61% | 89% | 27% | 25% | 52% | 23% | 54% |

The motion is harmonic, so the peaks are symmetric. These values have no error bar of their own. The potential has no spins, so magnetic order, its heat capacity and its coupling to the lattice are left out. In S163 55% of the rms force at 300 K isn't harmonic, so its values at that temperature and above are rough. No separate long-range electric term is added to the phonons, so the splitting of longitudinal from transverse optical modes is missing at Γ and rough near it. The Na–F shell has no clear end, as the next distance after 2.866 Å is 3.116 Å. The Pb–F shell has no clear end, as the next distance after 2.829 Å is 2.949 Å.

## The melt of Na4MnSiPt2Pb4CSeF36

Classical molecular dynamics of the melt in a learned interatomic potential, with diffusion from mean squared displacements and viscosity from the Green–Kubo relation. A melt has no memory of a polymorph, so this holds for the composition. The box holds 400 atoms for 82 ps, so the melt cannot part into two liquids or lose a gas as a real one might, and diffusion in so small a box is somewhat too slow. The nuclei are classical, and the potential has no explicit electrons.

A box of 400 atoms was melted at 1320 K and drawn out into a cube. Copies were run at 1.05, 1.2 and 1.35 times 870 K, a working value that was set from the runs on polymorph S163 and is not a melting point. Each settled for 12 ps and was measured for 20 ps at zero pressure, and then ran for 50 ps at its mean volume with a weak thermostat. The time step was 2 fs.

A run is left out if it swelled to over 2.5 times the volume of the crystal at rest, as when something boils off, or if its volume drifted steadily by over 6% from the first three tenths of the measured stretch to the last three. So is any run hotter than one that swelled.

| T (K) | Volume over the crystal's | Drift (%) | Kept |
| --- | --- | --- | --- |
| 910 | 1.29 ± 0.03 | -2.0 | yes |
| 1040 | 1.37 ± 0.01 | 2.2 | yes |
| 1170 | 1.51 ± 0.03 | -1.4 | yes |

### Density and heat capacity

The enthalpy is measured from the crystal at rest, whose volume is 14.21 Å³ per atom. Errors are from five blocks, and are doubled, since a melt's blocks are correlated. The density is 1.66054 × 43.377/V, where 43.377 is the mean atomic mass.

| T set (K) | T found (K) | Enthalpy (meV/atom) | V (Å³/atom) | Density (g/cm³) |
| --- | --- | --- | --- | --- |
| 910 | 905 | 279.4 ± 2.8 | 18.35 ± 0.36 | 3.924 ± 0.077 |
| 1040 | 1045 | 328.4 ± 5.3 | 19.54 ± 0.21 | 3.686 ± 0.039 |
| 1170 | 1180 | 372.1 ± 3.7 | 21.52 ± 0.49 | 3.348 ± 0.076 |

A melt that is still settling, or boiling, shows a drift. These are successive tenths of each measured stretch, as the enthalpy and V.

| Tenth | 910 K | 1040 K | 1170 K |
| --- | --- | --- | --- |
| 1 | 290.0, 18.80 | 325.7, 19.51 | 373.0, 21.05 |
| 2 | 278.7, 19.13 | 335.2, 19.35 | 377.4, 21.47 |
| 3 | 276.5, 18.38 | 329.5, 19.22 | 376.7, 21.47 |
| 4 | 276.3, 18.26 | 322.6, 19.71 | 378.6, 22.17 |
| 5 | 282.0, 18.03 | 319.4, 19.29 | 368.8, 22.54 |
| 6 | 275.3, 17.66 | 319.0, 19.50 | 367.6, 22.11 |
| 7 | 281.7, 18.11 | 326.0, 19.46 | 376.5, 21.29 |
| 8 | 278.6, 18.35 | 342.0, 19.48 | 365.4, 21.04 |
| 9 | 278.8, 18.38 | 337.7, 19.68 | 363.2, 20.85 |
| 10 | 276.3, 18.46 | 327.0, 20.22 | 373.6, 21.19 |

A straight line's slope is Σ (T − T̄) y / Σ (T − T̄)², with the temperatures found, and its error is from the points' errors or their scatter, whichever is larger. With y = ln V the expansion is 21.83/37817 = 577 ± 109 × 10⁻⁶/K, and with y the enthalpy the heat capacity is 12743/37817 = 0.3370 meV/K per atom, or 3.91 ± 0.20 k.

### Structure

g(r) is the density of one element's atoms at a distance r from another's, over their mean density. It was gathered in steps of 0.05 Å, and is printed in steps of 0.1 Å from the first that isn't empty.

At 910 K:

| r (Å) | C–C | C–F | C–Na | C–Si | C–Mn | C–Se | C–Pt | C–Pb | F–F | F–Na | F–Si | F–Mn | F–Se | F–Pt | F–Pb | Na–Na | Na–Si | Na–Mn | Na–Se | Na–Pt | Na–Pb | Si–Si | Si–Mn | Si–Se | Si–Pt | Si–Pb | Mn–Mn | Mn–Se | Mn–Pt | Mn–Pb | Se–Se | Se–Pt | Se–Pb | Pt–Pt | Pt–Pb | Pb–Pb |
| --- | --- | --- | --- | --- | --- | --- | --- | --- | --- | --- | --- | --- | --- | --- | --- | --- | --- | --- | --- | --- | --- | --- | --- | --- | --- | --- | --- | --- | --- | --- | --- | --- | --- | --- | --- | --- |
| 1.15 | 0 | 0.07 | 0 | 0 | 0 | 0 | 0 | 0 | 0 | 0 | 0 | 0 | 0 | 0 | 0 | 0 | 0 | 0 | 0 | 0 | 0 | 0 | 0 | 0 | 0 | 0 | 0 | 0 | 0 | 0 | 0 | 0 | 0 | 0 | 0 | 0 |
| 1.25 | 0 | 15.61 | 0 | 0 | 0 | 0 | 0 | 0 | 0 | 0 | 0 | 0 | 0 | 0 | 0 | 0 | 0 | 0 | 0 | 0 | 0 | 0 | 0 | 0 | 0 | 0 | 0 | 0 | 0 | 0 | 0 | 0 | 0 | 0 | 0 | 0 |
| 1.35 | 0 | 27.56 | 0 | 0 | 0 | 0 | 0 | 0 | 0 | 0 | 0 | 0 | 0 | 0 | 0 | 0 | 0 | 0 | 0 | 0 | 0 | 0 | 0 | 0 | 0 | 0 | 0 | 0 | 0 | 0 | 0 | 0 | 0 | 0 | 0 | 0 |
| 1.45 | 0 | 3.07 | 0 | 0 | 0 | 0 | 0 | 0 | 0 | 0 | 0.46 | 0 | 0 | 0 | 0 | 0 | 0 | 0 | 0 | 0 | 0 | 0 | 0 | 0 | 0 | 0 | 0 | 0 | 0 | 0 | 0 | 0 | 0 | 0 | 0 | 0 |
| 1.55 | 0 | 0.02 | 0 | 0 | 0 | 0 | 0 | 0 | 0 | 0 | 9.29 | 0 | 0.41 | 0 | 0 | 0 | 0 | 0 | 0 | 0 | 0 | 0 | 0 | 0 | 0 | 0 | 0 | 0 | 0 | 0 | 0 | 0 | 0 | 0 | 0 | 0 |
| 1.65 | 0 | 0 | 0 | 0 | 0 | 0 | 0 | 0 | 0 | 0 | 18.52 | 1.45 | 7.73 | 0 | 0 | 0 | 0 | 0 | 0 | 0 | 0 | 0 | 0 | 0 | 0 | 0 | 0 | 0 | 0 | 0 | 0 | 0 | 0 | 0 | 0 | 0 |
| 1.75 | 0 | 0 | 0 | 0 | 0 | 0 | 0 | 0 | 0 | 0 | 8.48 | 11.82 | 10.59 | 0.29 | 0 | 0 | 0 | 0 | 0 | 0 | 0 | 0 | 0 | 0 | 0 | 0 | 0 | 0 | 0 | 0 | 0 | 0 | 0 | 0 | 0 | 0 |
| 1.85 | 0 | 0 | 0 | 0 | 0 | 0 | 0 | 0 | 0 | 0.08 | 1.89 | 13.21 | 5.54 | 8.45 | 0.01 | 0 | 0 | 0 | 0 | 0 | 0 | 0 | 0 | 0 | 0 | 0 | 0 | 0 | 0 | 0 | 0 | 0 | 0 | 0 | 0 | 0 |
| 1.95 | 0 | 0 | 0 | 0 | 0 | 0 | 0 | 0 | 0.02 | 0.47 | 0.41 | 5.02 | 2.06 | 17.36 | 0.29 | 0 | 0 | 0 | 0 | 0 | 0 | 0 | 0 | 0 | 0 | 0 | 0 | 0 | 0 | 0 | 0 | 0 | 0 | 0 | 0 | 0 |
| 2.05 | 0 | 0 | 0 | 0 | 0 | 0 | 0 | 0 | 0.35 | 1.60 | 0.10 | 1.43 | 0.58 | 5.46 | 1.06 | 0 | 0 | 0 | 0 | 0 | 0 | 0 | 0 | 0 | 0 | 0 | 0 | 0 | 0 | 0 | 0 | 0 | 0 | 0 | 0 | 0 |
| 2.15 | 0 | 0 | 0 | 0 | 0 | 0 | 0 | 0 | 0.86 | 2.68 | 0.02 | 0.57 | 0.25 | 0.60 | 2.10 | 0 | 0 | 0 | 0 | 0 | 0 | 0 | 0 | 0 | 0 | 0 | 0 | 0 | 0 | 0 | 0 | 0 | 0 | 0 | 0 | 0 |
| 2.25 | 0 | 0 | 0 | 0 | 0 | 0 | 0 | 0 | 0.99 | 2.92 | 0.02 | 0.38 | 0.27 | 0.02 | 2.64 | 0 | 0 | 0 | 0 | 0 | 0 | 0 | 0 | 0 | 0 | 0 | 0 | 0 | 0 | 0 | 0 | 0 | 0 | 0 | 0 | 0 |
| 2.35 | 0 | 0 | 0 | 0 | 0 | 0 | 0 | 0 | 1.23 | 2.68 | 0.02 | 0.20 | 0.27 | 0.01 | 2.68 | 0 | 0 | 0 | 0 | 0 | 0 | 0 | 0 | 0 | 0 | 0 | 0 | 0 | 0 | 0 | 0 | 0 | 0 | 0 | 0 | 0 |
| 2.45 | 0 | 0 | 0 | 0 | 0 | 0 | 0 | 0 | 1.56 | 2.26 | 0.01 | 0.10 | 0.39 | 0 | 2.51 | 0 | 0 | 0 | 0 | 0 | 0 | 0 | 0 | 0 | 0 | 0 | 0 | 0 | 0 | 0 | 0 | 0 | 0 | 0 | 0 | 0 |
| 2.55 | 0 | 0.01 | 0 | 0 | 0 | 0 | 0 | 0 | 1.77 | 1.78 | 0.02 | 0.08 | 0.35 | 0 | 2.18 | 0 | 0 | 0 | 0 | 0 | 0 | 0 | 0 | 0 | 0 | 0 | 0 | 0 | 0 | 0 | 0 | 0 | 0 | 0 | 0 | 0 |
| 2.65 | 0 | 0.01 | 0 | 0 | 0 | 0 | 0 | 0 | 1.90 | 1.45 | 0.03 | 0.08 | 0.38 | 0 | 1.77 | 0.03 | 0 | 0.05 | 0 | 0 | 0 | 0 | 0 | 0 | 0 | 0 | 0 | 0 | 0 | 0 | 0 | 0 | 0 | 0 | 0 | 0 |
| 2.75 | 0 | 0.05 | 0 | 0 | 0 | 0 | 0 | 0 | 1.82 | 1.15 | 0.03 | 0.04 | 0.48 | 0 | 1.54 | 0.02 | 0.31 | 0.19 | 0.02 | 0.05 | 0 | 0 | 0 | 0 | 0 | 0 | 0 | 0 | 0 | 0 | 0 | 0 | 0 | 0 | 0 | 0 |
| 2.85 | 0 | 0.10 | 0.02 | 0 | 0 | 0 | 0 | 0 | 1.58 | 0.99 | 0.05 | 0.04 | 0.40 | 0 | 1.25 | 0.07 | 0.89 | 0.54 | 0 | 0.35 | 0 | 0 | 0 | 0 | 0 | 0 | 0 | 0 | 0 | 0 | 0 | 0 | 0 | 0 | 0 | 0 |
| 2.95 | 0 | 0.18 | 0.12 | 0 | 0 | 0 | 0 | 0 | 1.31 | 0.87 | 0.06 | 0.05 | 0.44 | 0.01 | 1.02 | 0.16 | 1.88 | 1.15 | 0 | 0.80 | 0 | 0 | 0 | 0 | 0 | 0 | 0 | 0 | 0 | 0.04 | 0 | 0 | 0 | 0 | 0.01 | 0 |
| 3.05 | 0 | 0.28 | 0.16 | 0 | 0 | 0 | 0 | 0 | 1.06 | 0.79 | 0.11 | 0.05 | 0.38 | 0.01 | 0.92 | 0.29 | 2.98 | 2.14 | 0.25 | 1.47 | 0.05 | 0 | 0 | 0 | 0 | 0.10 | 0 | 0 | 0 | 0.04 | 0 | 0 | 0 | 0 | 0.02 | 0 |
| 3.15 | 0 | 0.33 | 0.22 | 0 | 0.07 | 0 | 0 | 0 | 0.91 | 0.78 | 0.12 | 0.10 | 0.44 | 0.04 | 0.86 | 0.37 | 3.29 | 2.69 | 0.48 | 2.52 | 0.14 | 0 | 0 | 0 | 0 | 0.20 | 0 | 0 | 0 | 0.42 | 0 | 0.04 | 0.02 | 0 | 0.23 | 0 |
| 3.25 | 0 | 0.50 | 0.35 | 0 | 0 | 0 | 0 | 0.02 | 0.88 | 0.78 | 0.23 | 0.13 | 0.47 | 0.07 | 0.72 | 0.58 | 4.15 | 3.23 | 0.81 | 3.21 | 0.29 | 0 | 0 | 0 | 0 | 0.41 | 0 | 0.07 | 0.04 | 1.20 | 0 | 0 | 0.02 | 0 | 0.33 | 0.02 |
| 3.35 | 0 | 0.58 | 0.53 | 0 | 0 | 0 | 0 | 0.05 | 0.87 | 0.75 | 0.30 | 0.21 | 0.45 | 0.13 | 0.68 | 0.76 | 3.79 | 3.31 | 1.04 | 3.60 | 0.51 | 0 | 0.07 | 0.06 | 0 | 0.84 | 0 | 0.06 | 0.10 | 1.95 | 0 | 0.07 | 0.03 | 0 | 1.15 | 0.11 |
| 3.45 | 0.12 | 0.69 | 0.60 | 0 | 0.06 | 0.18 | 0 | 0.02 | 0.82 | 0.78 | 0.35 | 0.27 | 0.54 | 0.20 | 0.68 | 0.84 | 4.35 | 3.68 | 1.26 | 3.64 | 0.75 | 0 | 0.06 | 0.30 | 0 | 1.19 | 0 | 0 | 0.09 | 3.28 | 0.12 | 0.25 | 0.11 | 0 | 1.82 | 0.28 |
| 3.55 | 0.46 | 0.82 | 0.62 | 0 | 0.06 | 0.06 | 0 | 0.19 | 0.84 | 0.78 | 0.51 | 0.37 | 0.60 | 0.31 | 0.66 | 1.14 | 4.43 | 3.71 | 1.76 | 3.38 | 1.06 | 0 | 0.12 | 0.69 | 0.03 | 1.52 | 0 | 0.06 | 0.23 | 3.80 | 0.11 | 0.38 | 0.24 | 0 | 2.47 | 0.67 |
| 3.65 | 0.65 | 0.94 | 0.71 | 0.11 | 0.05 | 0.39 | 0.03 | 0.10 | 0.84 | 0.83 | 0.62 | 0.56 | 0.61 | 0.43 | 0.66 | 1.24 | 4.41 | 2.93 | 1.97 | 3.34 | 1.25 | 0.11 | 0.05 | 0.77 | 0.03 | 1.49 | 0.33 | 0.27 | 0.36 | 4.05 | 0.33 | 0.49 | 0.29 | 0 | 3.13 | 1.18 |
| 3.75 | 1.34 | 1.03 | 0.78 | 0.05 | 0 | 0.41 | 0.03 | 0.19 | 0.85 | 0.85 | 0.71 | 0.66 | 0.68 | 0.54 | 0.71 | 1.28 | 3.60 | 2.80 | 2.20 | 3.10 | 1.62 | 0 | 0.47 | 1.04 | 0.08 | 1.79 | 0.21 | 0.26 | 0.39 | 3.84 | 0.42 | 1.27 | 0.45 | 0 | 3.13 | 1.88 |
| 3.85 | 1.88 | 1.05 | 0.84 | 0.39 | 0.05 | 0.64 | 0 | 0.33 | 0.91 | 0.88 | 0.89 | 0.77 | 0.72 | 0.64 | 0.75 | 1.39 | 2.67 | 2.44 | 2.39 | 3.04 | 1.72 | 0.20 | 0.25 | 0.99 | 0 | 1.81 | 0.20 | 0.29 | 0.57 | 3.96 | 0.49 | 0.98 | 0.79 | 0 | 3.28 | 2.13 |
| 3.95 | 3.28 | 1.06 | 0.74 | 0.37 | 0.23 | 0.33 | 0.02 | 0.34 | 0.86 | 0.94 | 1.02 | 0.94 | 0.85 | 0.82 | 0.75 | 1.53 | 2.56 | 2.22 | 2.11 | 2.70 | 1.73 | 0.47 | 0.23 | 1.54 | 0.07 | 2.10 | 0.09 | 0.28 | 0.40 | 4.07 | 0.65 | 1.01 | 1.01 | 0 | 3.42 | 2.33 |
| 4.05 | 2.15 | 0.99 | 0.78 | 0.31 | 0.22 | 0.66 | 0.16 | 0.33 | 0.78 | 0.99 | 1.15 | 1.02 | 0.88 | 0.92 | 0.80 | 1.32 | 1.62 | 1.76 | 1.81 | 2.43 | 1.92 | 0.36 | 0.05 | 1.25 | 0.18 | 1.72 | 0.09 | 0.71 | 0.27 | 4.03 | 1.34 | 1.05 | 0.89 | 0 | 3.29 | 2.73 |
| 4.15 | 3.81 | 1.01 | 0.81 | 0.47 | 0.25 | 1.06 | 0.25 | 0.64 | 0.78 | 1.05 | 1.15 | 1.17 | 1.02 | 1.06 | 0.87 | 1.37 | 1.33 | 1.34 | 1.54 | 1.96 | 1.79 | 0.85 | 0.13 | 1.23 | 0.11 | 1.72 | 0 | 0.68 | 0.45 | 2.90 | 1.01 | 1.10 | 1.34 | 0 | 2.85 | 2.69 |
| 4.25 | 3.47 | 1.00 | 0.70 | 1.17 | 0.61 | 1.42 | 0.34 | 0.68 | 0.82 | 1.12 | 1.21 | 1.25 | 1.01 | 1.14 | 0.91 | 1.38 | 1.20 | 1.10 | 1.38 | 1.45 | 1.70 | 1.05 | 0.24 | 1.34 | 0.10 | 1.23 | 0.32 | 0.52 | 0.24 | 2.85 | 1.21 | 1.09 | 1.42 | 0 | 2.74 | 2.85 |
| 4.35 | 4.01 | 1.00 | 0.63 | 1.32 | 0.92 | 1.23 | 0.46 | 0.70 | 0.82 | 1.16 | 1.26 | 1.26 | 1.07 | 1.24 | 0.99 | 1.36 | 0.87 | 0.95 | 1.45 | 1.16 | 1.63 | 0.92 | 0.31 | 1.47 | 0.21 | 1.26 | 0.16 | 0.46 | 0.29 | 1.99 | 1.08 | 0.90 | 1.42 | 0 | 2.35 | 2.72 |
| 4.45 | 4.35 | 0.97 | 0.83 | 1.36 | 0.85 | 2.14 | 0.77 | 0.51 | 0.87 | 1.26 | 1.26 | 1.26 | 1.09 | 1.30 | 1.05 | 1.28 | 0.67 | 0.67 | 1.15 | 0.97 | 1.40 | 1.25 | 0.44 | 1.22 | 0.26 | 0.91 | 0.15 | 0.63 | 0.26 | 1.64 | 1.70 | 1.05 | 1.42 | 0.02 | 1.84 | 2.56 |
| 4.55 | 4.09 | 0.96 | 0.80 | 1.13 | 0.70 | 2.76 | 0.74 | 0.74 | 0.92 | 1.28 | 1.21 | 1.29 | 1.09 | 1.31 | 1.11 | 1.26 | 0.61 | 0.55 | 0.99 | 0.66 | 1.38 | 1.55 | 0.39 | 1.20 | 0.35 | 0.69 | 0 | 0.53 | 0.39 | 1.06 | 0.85 | 1.17 | 1.26 | 0.07 | 1.43 | 2.04 |
| 4.65 | 3.77 | 0.94 | 1.01 | 1.38 | 1.42 | 2.43 | 0.86 | 0.76 | 0.97 | 1.29 | 1.15 | 1.22 | 1.11 | 1.28 | 1.20 | 1.12 | 0.55 | 0.62 | 0.92 | 0.60 | 1.26 | 1.36 | 0.81 | 1.38 | 0.54 | 0.59 | 0.34 | 0.67 | 0.37 | 0.89 | 1.48 | 0.74 | 1.17 | 0.15 | 1.22 | 1.50 |
| 4.75 | 4.67 | 0.94 | 0.63 | 1.36 | 0.98 | 2.49 | 0.66 | 0.88 | 1.00 | 1.27 | 1.13 | 1.23 | 1.12 | 1.29 | 1.27 | 1.18 | 0.62 | 0.66 | 0.96 | 0.47 | 1.22 | 1.23 | 0.91 | 1.72 | 0.53 | 0.63 | 0.45 | 0.49 | 0.49 | 0.68 | 1.10 | 0.91 | 1.14 | 0.24 | 0.92 | 1.36 |
| 4.85 | 4.03 | 0.93 | 0.76 | 1.49 | 1.30 | 2.36 | 0.85 | 0.95 | 1.02 | 1.24 | 1.12 | 1.16 | 1.10 | 1.23 | 1.25 | 1.04 | 0.51 | 0.48 | 0.85 | 0.55 | 1.14 | 1.74 | 0.96 | 1.40 | 0.75 | 0.55 | 0.31 | 0.31 | 0.77 | 0.72 | 0.93 | 0.91 | 0.94 | 0.45 | 0.72 | 1.28 |
| 4.95 | 3.34 | 0.93 | 0.63 | 1.61 | 1.40 | 2.77 | 0.94 | 0.79 | 1.06 | 1.14 | 1.07 | 1.12 | 1.04 | 1.16 | 1.28 | 1.01 | 0.65 | 0.45 | 0.86 | 0.41 | 1.20 | 2.26 | 0.77 | 1.31 | 1.10 | 0.64 | 0.83 | 0.69 | 1.29 | 0.60 | 1.43 | 0.80 | 1.04 | 0.68 | 0.70 | 0.93 |
| 5.05 | 3.50 | 1.00 | 0.81 | 1.09 | 1.54 | 2.14 | 0.89 | 0.80 | 1.09 | 1.10 | 1.07 | 1.00 | 1.09 | 1.11 | 1.30 | 0.96 | 0.52 | 0.55 | 0.71 | 0.47 | 0.96 | 2.58 | 1.17 | 1.61 | 1.66 | 0.53 | 1.03 | 1.00 | 1.42 | 0.45 | 1.72 | 0.96 | 0.92 | 1.02 | 0.65 | 0.93 |
| 5.15 | 3.41 | 0.98 | 0.82 | 1.62 | 1.24 | 2.31 | 1.12 | 0.81 | 1.09 | 1.01 | 1.07 | 1.02 | 1.06 | 1.09 | 1.24 | 0.99 | 0.52 | 0.47 | 0.81 | 0.39 | 0.94 | 2.48 | 1.65 | 1.46 | 1.46 | 0.57 | 0.72 | 0.63 | 1.54 | 0.53 | 1.49 | 1.07 | 0.92 | 1.13 | 0.59 | 0.77 |
| 5.25 | 2.75 | 0.95 | 0.75 | 1.67 | 1.59 | 2.28 | 1.05 | 0.80 | 1.10 | 0.98 | 1.02 | 0.93 | 1.04 | 1.05 | 1.17 | 0.82 | 0.52 | 0.53 | 0.74 | 0.41 | 0.99 | 1.96 | 1.69 | 1.73 | 1.56 | 0.49 | 1.43 | 0.90 | 1.98 | 0.43 | 1.38 | 1.25 | 1.04 | 1.25 | 0.60 | 0.77 |
| 5.35 | 2.45 | 1.07 | 0.64 | 1.18 | 1.51 | 1.89 | 1.10 | 0.80 | 1.10 | 0.94 | 1.01 | 0.99 | 1.11 | 1.01 | 1.08 | 0.87 | 0.52 | 0.56 | 0.87 | 0.45 | 0.97 | 2.29 | 1.53 | 1.84 | 1.91 | 0.54 | 1.22 | 0.94 | 2.22 | 0.56 | 1.23 | 1.26 | 0.73 | 1.81 | 0.54 | 0.68 |
| 5.45 | 2.41 | 1.03 | 0.79 | 1.89 | 1.01 | 2.21 | 0.95 | 0.88 | 1.10 | 0.91 | 1.03 | 0.95 | 1.10 | 0.99 | 1.04 | 0.91 | 0.65 | 0.55 | 0.77 | 0.49 | 0.94 | 2.36 | 2.02 | 1.62 | 2.10 | 0.69 | 1.62 | 0.96 | 2.26 | 0.55 | 1.28 | 1.31 | 0.81 | 1.86 | 0.70 | 0.85 |
| 5.55 | 2.04 | 1.03 | 0.84 | 1.30 | 1.21 | 1.54 | 0.95 | 0.83 | 1.09 | 0.92 | 1.08 | 1.01 | 1.07 | 0.99 | 1.01 | 0.92 | 0.63 | 0.60 | 0.81 | 0.47 | 0.88 | 2.56 | 1.66 | 1.78 | 1.61 | 0.66 | 1.19 | 0.88 | 2.00 | 0.60 | 0.95 | 1.37 | 0.80 | 2.24 | 0.64 | 0.67 |
| 5.65 | 1.92 | 1.06 | 0.67 | 0.98 | 0.96 | 1.88 | 1.04 | 0.73 | 1.09 | 0.88 | 1.03 | 0.99 | 1.10 | 1.03 | 0.95 | 0.86 | 0.69 | 0.64 | 0.94 | 0.53 | 0.89 | 1.92 | 1.85 | 1.65 | 1.81 | 0.74 | 1.33 | 1.17 | 2.33 | 0.65 | 1.01 | 1.26 | 0.88 | 2.16 | 0.79 | 0.65 |
| 5.75 | 1.81 | 1.09 | 0.75 | 1.02 | 0.95 | 1.66 | 0.96 | 0.80 | 1.06 | 0.88 | 1.04 | 1.00 | 1.04 | 1.05 | 0.95 | 0.96 | 0.56 | 0.68 | 0.76 | 0.51 | 0.96 | 1.86 | 1.66 | 1.41 | 1.99 | 0.68 | 1.46 | 1.46 | 2.33 | 0.73 | 0.97 | 1.44 | 0.75 | 2.20 | 0.79 | 0.55 |
| 5.85 | 1.45 | 1.09 | 0.78 | 0.98 | 1.00 | 1.47 | 0.86 | 0.75 | 1.04 | 0.88 | 1.06 | 1.01 | 1.07 | 1.08 | 0.94 | 0.89 | 0.66 | 0.70 | 0.71 | 0.55 | 0.93 | 1.92 | 1.66 | 1.37 | 1.95 | 0.75 | 1.58 | 0.94 | 2.36 | 0.64 | 1.32 | 1.32 | 0.84 | 2.48 | 0.80 | 0.64 |
| 5.95 | 1.61 | 1.07 | 0.75 | 1.17 | 0.81 | 1.09 | 0.70 | 0.74 | 1.03 | 0.92 | 1.13 | 1.09 | 1.06 | 1.09 | 0.93 | 0.99 | 0.84 | 0.89 | 0.84 | 0.55 | 1.00 | 1.77 | 1.59 | 1.51 | 1.87 | 0.89 | 1.69 | 1.13 | 2.02 | 0.63 | 1.28 | 1.20 | 0.87 | 2.13 | 0.88 | 0.69 |

At 1040 K:

| r (Å) | C–C | C–F | C–Na | C–Si | C–Mn | C–Se | C–Pt | C–Pb | F–F | F–Na | F–Si | F–Mn | F–Se | F–Pt | F–Pb | Na–Na | Na–Si | Na–Mn | Na–Se | Na–Pt | Na–Pb | Si–Si | Si–Mn | Si–Se | Si–Pt | Si–Pb | Mn–Mn | Mn–Se | Mn–Pt | Mn–Pb | Se–Se | Se–Pt | Se–Pb | Pt–Pt | Pt–Pb | Pb–Pb |
| --- | --- | --- | --- | --- | --- | --- | --- | --- | --- | --- | --- | --- | --- | --- | --- | --- | --- | --- | --- | --- | --- | --- | --- | --- | --- | --- | --- | --- | --- | --- | --- | --- | --- | --- | --- | --- |
| 1.15 | 0 | 0.30 | 0 | 0 | 0 | 0 | 0 | 0 | 0 | 0 | 0 | 0 | 0 | 0 | 0 | 0 | 0 | 0 | 0 | 0 | 0 | 0 | 0 | 0 | 0 | 0 | 0 | 0 | 0 | 0 | 0 | 0 | 0 | 0 | 0 | 0 |
| 1.25 | 0 | 17.49 | 0 | 0 | 0 | 0 | 0 | 0 | 0 | 0 | 0 | 0 | 0 | 0 | 0 | 0 | 0 | 0 | 0 | 0 | 0 | 0 | 0 | 0 | 0 | 0 | 0 | 0 | 0 | 0 | 0 | 0 | 0 | 0 | 0 | 0 |
| 1.35 | 0 | 27.58 | 0 | 0 | 0 | 0 | 0 | 0 | 0 | 0 | 0 | 0 | 0 | 0 | 0 | 0 | 0 | 0 | 0 | 0 | 0 | 0 | 0 | 0 | 0 | 0 | 0 | 0 | 0 | 0 | 0 | 0 | 0 | 0 | 0 | 0 |
| 1.45 | 0 | 3.84 | 0 | 0 | 0 | 0 | 0 | 0 | 0 | 0 | 0.98 | 0 | 0 | 0 | 0 | 0 | 0 | 0 | 0 | 0 | 0 | 0 | 0 | 0 | 0 | 0 | 0 | 0 | 0 | 0 | 0 | 0 | 0 | 0 | 0 | 0 |
| 1.55 | 0 | 0.13 | 0 | 0 | 0 | 0 | 0 | 0 | 0 | 0 | 13.45 | 0.01 | 0.55 | 0 | 0 | 0 | 0 | 0 | 0 | 0 | 0 | 0 | 0 | 0 | 0 | 0 | 0 | 0 | 0 | 0 | 0 | 0 | 0 | 0 | 0 | 0 |
| 1.65 | 0 | 0 | 0 | 0 | 0 | 0 | 0 | 0 | 0 | 0 | 17.74 | 2.05 | 8.47 | 0 | 0 | 0 | 0 | 0 | 0 | 0 | 0 | 0 | 0 | 0 | 0 | 0 | 0 | 0 | 0 | 0 | 0 | 0 | 0 | 0 | 0 | 0 |
| 1.75 | 0 | 0 | 0 | 0 | 0 | 0 | 0 | 0 | 0 | 0 | 6.10 | 11.79 | 11.26 | 0.37 | 0 | 0 | 0 | 0 | 0 | 0 | 0 | 0 | 0 | 0 | 0 | 0 | 0 | 0 | 0 | 0 | 0 | 0 | 0 | 0 | 0 | 0 |
| 1.85 | 0 | 0 | 0 | 0 | 0 | 0 | 0 | 0 | 0 | 0.10 | 1.14 | 13.19 | 5.69 | 9.26 | 0.03 | 0 | 0 | 0 | 0 | 0 | 0 | 0 | 0 | 0 | 0 | 0 | 0 | 0 | 0 | 0 | 0 | 0 | 0 | 0 | 0 | 0 |
| 1.95 | 0 | 0 | 0 | 0 | 0 | 0 | 0 | 0 | 0.03 | 0.66 | 0.31 | 5.69 | 1.73 | 17.55 | 0.39 | 0 | 0 | 0 | 0 | 0 | 0 | 0 | 0 | 0 | 0 | 0 | 0 | 0 | 0 | 0 | 0 | 0 | 0 | 0 | 0 | 0 |
| 2.05 | 0 | 0 | 0 | 0 | 0 | 0 | 0 | 0 | 0.38 | 1.76 | 0.04 | 1.79 | 0.58 | 6.18 | 1.34 | 0 | 0 | 0 | 0 | 0 | 0 | 0 | 0 | 0 | 0 | 0 | 0 | 0 | 0 | 0 | 0 | 0 | 0 | 0 | 0 | 0 |
| 2.15 | 0 | 0 | 0 | 0 | 0 | 0 | 0 | 0 | 0.92 | 2.60 | 0.04 | 0.73 | 0.29 | 0.79 | 2.37 | 0 | 0 | 0 | 0 | 0 | 0 | 0 | 0 | 0 | 0 | 0 | 0 | 0 | 0 | 0 | 0 | 0 | 0 | 0 | 0 | 0 |
| 2.25 | 0 | 0 | 0 | 0 | 0 | 0 | 0 | 0 | 0.99 | 2.93 | 0.02 | 0.33 | 0.17 | 0.07 | 2.94 | 0 | 0 | 0 | 0 | 0 | 0 | 0 | 0 | 0 | 0 | 0 | 0 | 0 | 0 | 0 | 0 | 0 | 0 | 0 | 0 | 0 |
| 2.35 | 0 | 0 | 0 | 0 | 0 | 0 | 0 | 0 | 1.18 | 2.58 | 0.01 | 0.20 | 0.25 | 0.01 | 2.69 | 0 | 0 | 0 | 0 | 0 | 0 | 0 | 0 | 0 | 0 | 0 | 0 | 0 | 0 | 0 | 0 | 0 | 0 | 0 | 0 | 0 |
| 2.45 | 0 | 0 | 0 | 0 | 0 | 0 | 0 | 0 | 1.53 | 2.19 | 0.02 | 0.11 | 0.29 | 0 | 2.43 | 0 | 0 | 0 | 0 | 0 | 0 | 0 | 0 | 0 | 0 | 0 | 0 | 0 | 0 | 0 | 0 | 0 | 0 | 0 | 0 | 0 |
| 2.55 | 0 | 0.01 | 0.03 | 0 | 0 | 0 | 0 | 0 | 1.79 | 1.80 | 0.03 | 0.11 | 0.38 | 0 | 1.99 | 0 | 0 | 0 | 0 | 0 | 0 | 0 | 0 | 0 | 0 | 0 | 0 | 0 | 0 | 0 | 0 | 0 | 0 | 0 | 0 | 0 |
| 2.65 | 0 | 0.02 | 0 | 0 | 0 | 0 | 0 | 0 | 1.96 | 1.49 | 0.04 | 0.07 | 0.41 | 0 | 1.73 | 0 | 0.17 | 0.03 | 0 | 0.06 | 0 | 0 | 0 | 0 | 0 | 0 | 0 | 0 | 0 | 0 | 0 | 0 | 0 | 0 | 0 | 0 |
| 2.75 | 0 | 0.06 | 0.08 | 0 | 0 | 0 | 0 | 0 | 1.85 | 1.21 | 0.04 | 0.07 | 0.43 | 0 | 1.48 | 0.05 | 0.23 | 0.26 | 0 | 0.09 | 0 | 0 | 0 | 0 | 0 | 0 | 0 | 0 | 0 | 0 | 0 | 0 | 0 | 0 | 0 | 0 |
| 2.85 | 0 | 0.09 | 0.12 | 0 | 0 | 0 | 0 | 0 | 1.61 | 1.01 | 0.08 | 0.07 | 0.44 | 0.01 | 1.24 | 0.08 | 0.40 | 0.52 | 0.02 | 0.56 | 0.01 | 0 | 0 | 0 | 0 | 0 | 0 | 0 | 0 | 0 | 0 | 0 | 0 | 0 | 0 | 0 |
| 2.95 | 0 | 0.16 | 0.13 | 0 | 0 | 0 | 0 | 0 | 1.34 | 0.89 | 0.11 | 0.09 | 0.43 | 0.01 | 1.04 | 0.21 | 0.78 | 1.38 | 0.16 | 1.27 | 0.03 | 0 | 0 | 0 | 0 | 0.02 | 0 | 0 | 0 | 0 | 0 | 0 | 0 | 0 | 0.03 | 0 |
| 3.05 | 0 | 0.26 | 0.19 | 0 | 0 | 0 | 0 | 0 | 1.07 | 0.83 | 0.15 | 0.10 | 0.41 | 0.01 | 0.92 | 0.26 | 1.58 | 2.42 | 0.15 | 2.03 | 0.08 | 0 | 0 | 0 | 0 | 0.04 | 0 | 0 | 0 | 0.08 | 0.16 | 0 | 0 | 0 | 0.06 | 0 |
| 3.15 | 0 | 0.43 | 0.23 | 0 | 0 | 0 | 0 | 0 | 0.93 | 0.81 | 0.18 | 0.14 | 0.49 | 0.04 | 0.80 | 0.49 | 2.00 | 2.93 | 0.33 | 2.74 | 0.22 | 0 | 0 | 0 | 0 | 0.18 | 0 | 0.08 | 0 | 0.64 | 0 | 0.04 | 0.06 | 0 | 0.18 | 0.01 |
| 3.25 | 0 | 0.52 | 0.26 | 0 | 0 | 0 | 0 | 0 | 0.88 | 0.77 | 0.26 | 0.15 | 0.47 | 0.08 | 0.76 | 0.63 | 2.74 | 4.32 | 0.44 | 3.65 | 0.45 | 0 | 0 | 0 | 0 | 0.31 | 0 | 0 | 0.07 | 1.09 | 0 | 0.04 | 0 | 0 | 0.57 | 0.06 |
| 3.35 | 0 | 0.54 | 0.34 | 0 | 0.07 | 0 | 0 | 0.03 | 0.84 | 0.74 | 0.32 | 0.22 | 0.50 | 0.14 | 0.68 | 0.89 | 3.29 | 4.18 | 0.83 | 3.86 | 0.60 | 0.14 | 0.21 | 0.07 | 0.03 | 0.42 | 0 | 0.21 | 0.17 | 1.70 | 0 | 0.04 | 0.02 | 0 | 1.00 | 0.18 |
| 3.45 | 0.13 | 0.62 | 0.36 | 0 | 0 | 0.06 | 0 | 0.07 | 0.81 | 0.76 | 0.36 | 0.33 | 0.47 | 0.23 | 0.69 | 1.01 | 2.94 | 3.86 | 0.96 | 3.79 | 0.91 | 0 | 0.13 | 0 | 0.07 | 0.60 | 0.26 | 0.32 | 0.26 | 2.65 | 0.13 | 0.16 | 0.11 | 0 | 1.81 | 0.47 |
| 3.55 | 0.24 | 0.75 | 0.45 | 0.06 | 0.12 | 0.12 | 0 | 0.18 | 0.83 | 0.78 | 0.52 | 0.37 | 0.63 | 0.35 | 0.66 | 0.96 | 3.23 | 3.29 | 1.34 | 3.75 | 1.15 | 0.25 | 0.18 | 0.31 | 0.03 | 0.98 | 0 | 0.55 | 0.64 | 3.05 | 0.37 | 0.28 | 0.20 | 0 | 2.32 | 0.87 |
| 3.65 | 0.70 | 0.85 | 0.50 | 0.23 | 0.12 | 0.29 | 0 | 0.26 | 0.81 | 0.83 | 0.62 | 0.53 | 0.60 | 0.41 | 0.68 | 1.19 | 3.22 | 2.96 | 1.44 | 3.56 | 1.46 | 0.23 | 0.17 | 0.47 | 0 | 1.24 | 0.59 | 0.52 | 1.05 | 3.32 | 0.35 | 0.46 | 0.34 | 0 | 2.82 | 1.51 |
| 3.75 | 0.55 | 0.94 | 0.61 | 0.16 | 0.05 | 0.61 | 0 | 0.26 | 0.87 | 0.83 | 0.78 | 0.62 | 0.65 | 0.55 | 0.69 | 1.53 | 2.37 | 3.25 | 1.37 | 3.53 | 1.70 | 0.11 | 0.39 | 0.66 | 0.03 | 1.55 | 0.22 | 1.11 | 1.13 | 3.13 | 0.45 | 0.44 | 0.30 | 0 | 3.28 | 2.07 |
| 3.85 | 1.26 | 0.99 | 0.55 | 0.42 | 0.10 | 0.73 | 0.08 | 0.44 | 0.94 | 0.91 | 0.83 | 0.72 | 0.77 | 0.68 | 0.74 | 1.28 | 1.98 | 2.66 | 1.58 | 3.41 | 1.94 | 0.31 | 0.37 | 0.68 | 0.08 | 1.43 | 0.32 | 1.16 | 1.13 | 2.82 | 0.84 | 0.76 | 0.61 | 0 | 3.13 | 2.51 |
| 3.95 | 1.78 | 0.96 | 0.68 | 0.55 | 0.10 | 1.00 | 0.07 | 0.40 | 0.88 | 0.91 | 0.95 | 0.89 | 0.84 | 0.76 | 0.70 | 1.25 | 1.96 | 2.59 | 1.78 | 3.12 | 2.14 | 0.20 | 0.30 | 0.75 | 0.07 | 1.88 | 0.40 | 1.04 | 0.85 | 3.28 | 0.70 | 1.00 | 0.82 | 0 | 3.05 | 2.65 |
| 4.05 | 2.65 | 1.01 | 0.65 | 1.04 | 0.56 | 0.95 | 0.21 | 0.80 | 0.79 | 1.00 | 1.00 | 0.93 | 0.89 | 0.89 | 0.81 | 1.45 | 1.48 | 1.90 | 1.43 | 2.91 | 1.90 | 0.57 | 0.19 | 1.04 | 0.09 | 1.97 | 0.09 | 1.56 | 0.76 | 3.07 | 1.14 | 1.40 | 0.97 | 0 | 3.10 | 3.05 |
| 4.15 | 2.17 | 1.01 | 0.54 | 1.40 | 0.36 | 1.08 | 0.16 | 0.75 | 0.78 | 1.04 | 1.09 | 1.06 | 0.98 | 1.03 | 0.85 | 1.44 | 1.21 | 1.39 | 1.34 | 2.15 | 1.74 | 1.08 | 0.32 | 1.13 | 0.09 | 1.62 | 0.18 | 1.41 | 0.43 | 2.63 | 0.90 | 1.27 | 1.33 | 0 | 2.95 | 2.92 |
| 4.25 | 2.07 | 0.99 | 0.51 | 1.46 | 0.69 | 1.68 | 0.39 | 0.65 | 0.80 | 1.11 | 1.11 | 1.10 | 0.99 | 1.12 | 0.90 | 1.43 | 0.85 | 1.19 | 1.25 | 1.63 | 1.89 | 1.47 | 0.30 | 1.12 | 0.13 | 1.33 | 0 | 1.25 | 0.32 | 2.08 | 1.38 | 1.08 | 1.21 | 0 | 2.55 | 2.94 |
| 4.35 | 4.29 | 0.96 | 0.60 | 1.64 | 0.74 | 1.31 | 0.21 | 0.93 | 0.84 | 1.17 | 1.08 | 1.28 | 1.00 | 1.22 | 0.96 | 1.44 | 0.86 | 0.90 | 1.17 | 1.29 | 1.68 | 1.23 | 0.45 | 0.94 | 0.33 | 1.47 | 0.08 | 0.78 | 0.39 | 1.56 | 1.32 | 0.94 | 1.32 | 0.02 | 2.31 | 2.78 |
| 4.45 | 4.55 | 0.97 | 0.63 | 2.24 | 0.66 | 1.73 | 0.37 | 0.73 | 0.87 | 1.21 | 1.14 | 1.24 | 1.09 | 1.32 | 1.01 | 1.21 | 0.75 | 0.89 | 1.10 | 1.12 | 1.56 | 0.86 | 0.43 | 1.02 | 0.47 | 1.33 | 0.23 | 1.37 | 0.33 | 1.36 | 1.57 | 0.81 | 1.22 | 0.08 | 1.86 | 2.24 |
| 4.55 | 3.38 | 0.95 | 0.68 | 2.85 | 0.79 | 1.99 | 0.49 | 0.80 | 0.90 | 1.26 | 1.10 | 1.24 | 1.03 | 1.32 | 1.11 | 1.09 | 0.65 | 0.67 | 0.95 | 0.85 | 1.42 | 1.51 | 0.53 | 0.71 | 0.54 | 0.88 | 0.07 | 1.24 | 0.28 | 0.81 | 1.65 | 1.20 | 1.35 | 0.06 | 1.45 | 1.97 |
| 4.65 | 3.51 | 0.93 | 0.60 | 1.76 | 0.79 | 2.48 | 0.63 | 0.97 | 0.94 | 1.28 | 1.06 | 1.23 | 1.06 | 1.27 | 1.16 | 1.08 | 0.44 | 0.64 | 0.88 | 0.71 | 1.24 | 1.66 | 0.58 | 1.01 | 0.72 | 0.83 | 0.43 | 1.11 | 0.34 | 0.73 | 2.88 | 0.76 | 1.01 | 0.13 | 1.24 | 1.62 |
| 4.75 | 4.21 | 0.89 | 0.54 | 2.45 | 1.04 | 2.79 | 0.88 | 0.87 | 0.99 | 1.28 | 1.02 | 1.18 | 1.02 | 1.24 | 1.22 | 0.99 | 0.57 | 0.48 | 0.98 | 0.66 | 1.27 | 1.24 | 0.52 | 1.35 | 0.77 | 0.85 | 0.14 | 0.83 | 0.48 | 0.69 | 2.13 | 0.69 | 0.89 | 0.24 | 0.90 | 1.14 |
| 4.85 | 4.04 | 0.93 | 0.61 | 2.31 | 1.42 | 1.65 | 0.94 | 0.85 | 1.01 | 1.28 | 1.08 | 1.16 | 1.06 | 1.23 | 1.27 | 1.10 | 0.48 | 0.44 | 1.08 | 0.56 | 1.23 | 1.33 | 0.73 | 1.65 | 1.22 | 0.92 | 0.66 | 1.06 | 0.60 | 0.48 | 1.19 | 0.81 | 0.88 | 0.35 | 0.78 | 0.96 |
| 4.95 | 4.32 | 0.97 | 0.71 | 1.94 | 1.08 | 1.99 | 0.70 | 0.71 | 1.04 | 1.19 | 1.02 | 1.07 | 1.05 | 1.17 | 1.30 | 1.07 | 0.63 | 0.51 | 0.79 | 0.64 | 1.12 | 1.27 | 0.73 | 1.56 | 0.87 | 0.71 | 0.19 | 1.33 | 0.70 | 0.54 | 1.72 | 0.79 | 0.77 | 0.63 | 0.74 | 1.06 |
| 5.05 | 2.63 | 0.96 | 0.59 | 2.01 | 0.88 | 2.25 | 0.93 | 0.79 | 1.06 | 1.13 | 0.99 | 1.12 | 1.05 | 1.14 | 1.29 | 0.98 | 0.58 | 0.48 | 0.85 | 0.53 | 1.14 | 1.83 | 0.88 | 1.31 | 1.43 | 0.67 | 0.86 | 1.07 | 0.96 | 0.52 | 2.20 | 0.81 | 0.91 | 0.82 | 0.71 | 0.89 |
| 5.15 | 3.35 | 0.99 | 0.68 | 2.17 | 1.26 | 2.32 | 0.75 | 0.94 | 1.07 | 1.06 | 1.02 | 1.01 | 1.09 | 1.11 | 1.26 | 0.91 | 0.63 | 0.52 | 0.89 | 0.61 | 1.01 | 1.29 | 0.79 | 1.05 | 1.57 | 0.74 | 1.05 | 1.26 | 1.26 | 0.53 | 1.64 | 0.91 | 0.68 | 1.40 | 0.71 | 0.75 |
| 5.25 | 2.54 | 1.00 | 0.70 | 1.78 | 0.99 | 2.20 | 0.69 | 0.90 | 1.09 | 1.02 | 1.06 | 1.07 | 1.02 | 1.04 | 1.18 | 0.92 | 0.60 | 0.49 | 0.69 | 0.55 | 1.03 | 1.41 | 1.47 | 1.29 | 1.52 | 0.72 | 0.85 | 1.27 | 1.37 | 0.45 | 1.97 | 0.82 | 0.83 | 1.65 | 0.72 | 0.71 |
| 5.35 | 2.45 | 1.01 | 0.64 | 1.41 | 1.08 | 1.71 | 0.83 | 0.77 | 1.08 | 0.95 | 1.03 | 0.97 | 1.09 | 1.03 | 1.13 | 1.01 | 0.56 | 0.49 | 0.83 | 0.59 | 0.97 | 1.36 | 1.19 | 1.52 | 1.43 | 0.81 | 1.09 | 1.25 | 1.47 | 0.56 | 1.03 | 1.26 | 0.63 | 1.83 | 0.67 | 0.78 |
| 5.45 | 2.21 | 1.04 | 0.71 | 1.44 | 1.08 | 1.47 | 1.01 | 0.81 | 1.09 | 0.91 | 1.01 | 1.03 | 1.07 | 1.07 | 1.07 | 1.01 | 0.61 | 0.65 | 0.88 | 0.59 | 0.88 | 1.88 | 1.15 | 1.49 | 1.37 | 0.75 | 1.25 | 1.47 | 1.90 | 0.50 | 2.10 | 0.97 | 0.71 | 1.62 | 0.72 | 0.69 |
| 5.55 | 1.67 | 1.04 | 0.79 | 1.62 | 1.04 | 1.95 | 0.76 | 0.83 | 1.09 | 0.90 | 1.03 | 1.05 | 1.06 | 1.05 | 1.05 | 0.81 | 0.52 | 0.68 | 0.79 | 0.60 | 0.92 | 1.67 | 1.36 | 1.31 | 1.68 | 0.83 | 1.82 | 1.13 | 2.18 | 0.64 | 1.82 | 1.19 | 0.73 | 2.07 | 0.66 | 0.63 |
| 5.65 | 1.60 | 1.07 | 0.76 | 1.41 | 1.17 | 1.85 | 0.82 | 0.87 | 1.07 | 0.93 | 1.00 | 0.98 | 1.02 | 1.07 | 1.03 | 0.95 | 0.60 | 0.74 | 0.76 | 0.63 | 0.96 | 0.88 | 1.41 | 1.09 | 1.96 | 0.73 | 1.12 | 1.54 | 1.73 | 0.57 | 1.75 | 0.82 | 0.81 | 2.65 | 0.78 | 0.63 |
| 5.75 | 1.32 | 1.06 | 0.77 | 1.23 | 0.99 | 1.46 | 0.73 | 0.81 | 1.05 | 0.95 | 1.11 | 1.04 | 1.01 | 1.05 | 0.99 | 1.10 | 0.71 | 0.71 | 0.75 | 0.72 | 0.96 | 1.18 | 1.41 | 1.58 | 1.91 | 0.83 | 1.50 | 1.44 | 2.39 | 0.59 | 1.27 | 1.03 | 0.76 | 2.29 | 0.89 | 0.68 |
| 5.85 | 1.64 | 1.08 | 0.73 | 1.59 | 0.98 | 1.55 | 0.70 | 0.81 | 1.04 | 0.91 | 1.10 | 0.98 | 1.09 | 1.07 | 0.97 | 1.11 | 0.63 | 0.81 | 0.80 | 0.69 | 0.96 | 0.86 | 1.48 | 1.50 | 1.67 | 0.83 | 1.77 | 1.63 | 1.93 | 0.72 | 1.23 | 1.03 | 0.69 | 2.59 | 0.86 | 0.73 |
| 5.95 | 1.27 | 1.07 | 0.75 | 1.08 | 0.79 | 1.54 | 0.67 | 0.77 | 1.03 | 0.92 | 1.05 | 1.06 | 1.10 | 1.07 | 0.96 | 1.09 | 0.63 | 0.94 | 0.86 | 0.75 | 0.99 | 0.92 | 1.45 | 1.54 | 1.57 | 1.00 | 1.67 | 1.03 | 2.26 | 0.67 | 1.62 | 1.11 | 0.76 | 2.30 | 0.92 | 0.74 |

At 1170 K:

| r (Å) | C–C | C–F | C–Na | C–Si | C–Mn | C–Se | C–Pt | C–Pb | F–F | F–Na | F–Si | F–Mn | F–Se | F–Pt | F–Pb | Na–Na | Na–Si | Na–Mn | Na–Se | Na–Pt | Na–Pb | Si–Si | Si–Mn | Si–Se | Si–Pt | Si–Pb | Mn–Mn | Mn–Se | Mn–Pt | Mn–Pb | Se–Se | Se–Pt | Se–Pb | Pt–Pt | Pt–Pb | Pb–Pb |
| --- | --- | --- | --- | --- | --- | --- | --- | --- | --- | --- | --- | --- | --- | --- | --- | --- | --- | --- | --- | --- | --- | --- | --- | --- | --- | --- | --- | --- | --- | --- | --- | --- | --- | --- | --- | --- |
| 1.15 | 0 | 0.15 | 0 | 0 | 0 | 0 | 0 | 0 | 0 | 0 | 0 | 0 | 0 | 0 | 0 | 0 | 0 | 0 | 0 | 0 | 0 | 0 | 0 | 0 | 0 | 0 | 0 | 0 | 0 | 0 | 0 | 0 | 0 | 0 | 0 | 0 |
| 1.25 | 0 | 18.78 | 0 | 0 | 0 | 0 | 0 | 0 | 0 | 0 | 0 | 0 | 0 | 0 | 0 | 0 | 0 | 0 | 0 | 0 | 0 | 0 | 0 | 0 | 0 | 0 | 0 | 0 | 0 | 0 | 0 | 0 | 0 | 0 | 0 | 0 |
| 1.35 | 0 | 32.05 | 0 | 0 | 0 | 0 | 0 | 0 | 0 | 0 | 0 | 0 | 0 | 0 | 0 | 0 | 0 | 0 | 0 | 0 | 0 | 0 | 0 | 0 | 0 | 0 | 0 | 0 | 0 | 0 | 0 | 0 | 0 | 0 | 0 | 0 |
| 1.45 | 0 | 3.33 | 0 | 0 | 0 | 0 | 0 | 0 | 0 | 0 | 2.25 | 0 | 0 | 0 | 0 | 0 | 0 | 0 | 0 | 0 | 0 | 0 | 0 | 0 | 0 | 0 | 0 | 0 | 0 | 0 | 0 | 0 | 0 | 0 | 0 | 0 |
| 1.55 | 0 | 0.09 | 0 | 0 | 0 | 0 | 0 | 0 | 0 | 0 | 20.88 | 0.06 | 0.75 | 0 | 0 | 0 | 0 | 0 | 0 | 0 | 0 | 0 | 0 | 0 | 0 | 0 | 0 | 0 | 0 | 0 | 0 | 0 | 0 | 0 | 0 | 0 |
| 1.65 | 0 | 0 | 0 | 0 | 0 | 0 | 0 | 0 | 0 | 0 | 13.38 | 2.24 | 8.81 | 0 | 0 | 0 | 0 | 0 | 0 | 0 | 0 | 0 | 0 | 0 | 0 | 0 | 0 | 0 | 0 | 0 | 0 | 0 | 0 | 0 | 0 | 0 |
| 1.75 | 0 | 0 | 0 | 0 | 0 | 0 | 0 | 0 | 0 | 0.01 | 3.83 | 12.67 | 12.55 | 0.51 | 0 | 0 | 0 | 0 | 0 | 0 | 0 | 0 | 0 | 0 | 0 | 0 | 0 | 0 | 0 | 0 | 0 | 0 | 0 | 0 | 0 | 0 |
| 1.85 | 0 | 0 | 0 | 0 | 0 | 0 | 0 | 0 | 0 | 0.16 | 0.90 | 14.16 | 6.31 | 10.03 | 0.04 | 0 | 0 | 0 | 0 | 0 | 0 | 0 | 0 | 0 | 0 | 0 | 0 | 0 | 0 | 0 | 0 | 0 | 0 | 0 | 0 | 0 |
| 1.95 | 0 | 0 | 0 | 0 | 0 | 0 | 0 | 0 | 0.03 | 0.79 | 0.16 | 6.51 | 2.14 | 18.27 | 0.52 | 0 | 0 | 0 | 0 | 0 | 0 | 0 | 0 | 0 | 0 | 0 | 0 | 0 | 0 | 0 | 0 | 0 | 0 | 0 | 0 | 0 |
| 2.05 | 0 | 0 | 0 | 0 | 0 | 0 | 0 | 0 | 0.40 | 1.89 | 0.05 | 2.35 | 0.73 | 7.22 | 1.60 | 0 | 0 | 0 | 0 | 0 | 0 | 0 | 0 | 0 | 0 | 0 | 0 | 0 | 0 | 0 | 0 | 0 | 0 | 0 | 0 | 0 |
| 2.15 | 0 | 0 | 0 | 0 | 0 | 0 | 0 | 0 | 1.01 | 2.75 | 0.02 | 0.73 | 0.40 | 1.35 | 2.70 | 0 | 0 | 0 | 0 | 0 | 0 | 0 | 0 | 0 | 0 | 0 | 0 | 0 | 0 | 0 | 0 | 0 | 0 | 0 | 0 | 0 |
| 2.25 | 0 | 0 | 0 | 0 | 0 | 0 | 0 | 0 | 0.97 | 2.96 | 0.01 | 0.42 | 0.27 | 0.14 | 3.09 | 0 | 0 | 0 | 0 | 0 | 0 | 0 | 0 | 0 | 0 | 0 | 0 | 0 | 0 | 0 | 0 | 0 | 0 | 0 | 0 | 0 |
| 2.35 | 0 | 0 | 0 | 0 | 0 | 0 | 0 | 0 | 1.14 | 2.59 | 0.03 | 0.24 | 0.22 | 0.02 | 2.89 | 0 | 0 | 0 | 0 | 0 | 0 | 0 | 0 | 0 | 0 | 0 | 0 | 0 | 0 | 0 | 0 | 0 | 0 | 0 | 0 | 0 |
| 2.45 | 0 | 0 | 0 | 0 | 0 | 0 | 0 | 0 | 1.63 | 2.26 | 0.02 | 0.12 | 0.29 | 0 | 2.52 | 0 | 0 | 0 | 0 | 0 | 0 | 0 | 0 | 0 | 0 | 0 | 0 | 0 | 0 | 0 | 0 | 0 | 0 | 0 | 0 | 0 |
| 2.55 | 0 | 0 | 0 | 0 | 0 | 0 | 0 | 0 | 1.97 | 1.80 | 0.03 | 0.11 | 0.33 | 0 | 2.06 | 0 | 0 | 0.03 | 0 | 0 | 0 | 0 | 0 | 0 | 0 | 0 | 0 | 0 | 0 | 0 | 0 | 0 | 0 | 0 | 0 | 0 |
| 2.65 | 0 | 0.01 | 0 | 0 | 0 | 0 | 0 | 0 | 2.07 | 1.55 | 0.06 | 0.08 | 0.27 | 0 | 1.73 | 0.03 | 0.06 | 0.15 | 0 | 0.12 | 0 | 0 | 0 | 0 | 0 | 0 | 0 | 0 | 0 | 0 | 0 | 0 | 0 | 0 | 0 | 0 |
| 2.75 | 0 | 0.04 | 0.06 | 0 | 0 | 0 | 0 | 0 | 1.92 | 1.29 | 0.05 | 0.07 | 0.34 | 0 | 1.47 | 0.04 | 0.12 | 0.22 | 0.03 | 0.31 | 0 | 0 | 0 | 0 | 0 | 0 | 0 | 0 | 0 | 0 | 0 | 0 | 0 | 0 | 0 | 0 |
| 2.85 | 0 | 0.08 | 0.03 | 0 | 0 | 0 | 0 | 0 | 1.66 | 1.13 | 0.09 | 0.07 | 0.41 | 0 | 1.24 | 0.17 | 0.36 | 0.76 | 0.03 | 0.78 | 0.01 | 0 | 0 | 0 | 0 | 0 | 0 | 0 | 0 | 0 | 0 | 0 | 0 | 0 | 0 | 0 |
| 2.95 | 0 | 0.14 | 0.15 | 0 | 0 | 0 | 0 | 0 | 1.35 | 0.95 | 0.13 | 0.05 | 0.35 | 0.02 | 1.06 | 0.20 | 0.91 | 1.57 | 0.03 | 1.34 | 0.03 | 0 | 0 | 0 | 0 | 0 | 0 | 0 | 0 | 0 | 0 | 0 | 0 | 0 | 0.01 | 0 |
| 3.05 | 0 | 0.22 | 0.18 | 0 | 0 | 0 | 0 | 0.02 | 1.09 | 0.89 | 0.20 | 0.03 | 0.48 | 0.01 | 1.00 | 0.43 | 1.33 | 2.02 | 0.21 | 2.11 | 0.06 | 0 | 0 | 0 | 0 | 0.02 | 0 | 0 | 0.05 | 0.23 | 0 | 0 | 0 | 0 | 0.07 | 0 |
| 3.15 | 0 | 0.31 | 0.24 | 0 | 0 | 0 | 0 | 0 | 0.93 | 0.85 | 0.25 | 0.11 | 0.41 | 0.03 | 0.85 | 0.45 | 1.68 | 2.57 | 0.43 | 3.64 | 0.26 | 0 | 0 | 0 | 0 | 0 | 0 | 0.08 | 0.04 | 0.73 | 0 | 0 | 0 | 0 | 0.25 | 0.04 |
| 3.25 | 0 | 0.47 | 0.45 | 0 | 0 | 0.08 | 0 | 0 | 0.84 | 0.80 | 0.27 | 0.15 | 0.43 | 0.09 | 0.78 | 0.84 | 2.06 | 3.53 | 0.53 | 4.25 | 0.47 | 0 | 0 | 0 | 0 | 0.06 | 0.16 | 0 | 0.08 | 1.21 | 0 | 0.04 | 0.02 | 0 | 0.51 | 0.09 |
| 3.35 | 0 | 0.53 | 0.45 | 0.15 | 0.08 | 0.23 | 0 | 0.04 | 0.81 | 0.79 | 0.36 | 0.21 | 0.46 | 0.12 | 0.73 | 0.97 | 2.13 | 3.93 | 0.82 | 4.17 | 0.66 | 0 | 0 | 0.08 | 0 | 0.12 | 0.15 | 0.15 | 0.19 | 2.09 | 0 | 0.04 | 0.11 | 0 | 0.99 | 0.20 |
| 3.45 | 0.14 | 0.60 | 0.45 | 0.07 | 0.07 | 0.14 | 0 | 0.11 | 0.80 | 0.79 | 0.46 | 0.28 | 0.45 | 0.17 | 0.74 | 1.33 | 2.50 | 3.75 | 1.19 | 4.43 | 1.15 | 0 | 0.07 | 0.15 | 0 | 0.13 | 0.29 | 0.64 | 0.32 | 3.61 | 0 | 0.25 | 0.12 | 0 | 2.01 | 0.49 |
| 3.55 | 0 | 0.67 | 0.69 | 0.13 | 0 | 0.14 | 0 | 0.05 | 0.84 | 0.77 | 0.52 | 0.39 | 0.52 | 0.30 | 0.71 | 1.26 | 2.41 | 3.09 | 1.20 | 4.06 | 1.34 | 0 | 0.21 | 0.27 | 0 | 0.22 | 0.41 | 0.14 | 0.31 | 3.63 | 0 | 0.27 | 0.34 | 0 | 2.44 | 1.03 |
| 3.65 | 0.38 | 0.74 | 0.66 | 0.06 | 0 | 0.13 | 0 | 0.11 | 0.83 | 0.84 | 0.59 | 0.60 | 0.58 | 0.39 | 0.74 | 1.42 | 2.13 | 3.23 | 1.72 | 3.79 | 1.57 | 0.26 | 0.13 | 0.13 | 0.03 | 0.29 | 0 | 0.38 | 0.19 | 3.96 | 0.38 | 0.29 | 0.46 | 0 | 3.11 | 1.55 |
| 3.75 | 0.73 | 0.80 | 0.65 | 0.55 | 0.06 | 0.37 | 0 | 0.14 | 0.88 | 0.85 | 0.65 | 0.59 | 0.56 | 0.48 | 0.73 | 1.45 | 2.34 | 3.13 | 1.72 | 3.75 | 1.79 | 0.49 | 0.18 | 0.49 | 0.03 | 0.38 | 0.48 | 0.79 | 0.40 | 3.85 | 0.25 | 0.67 | 0.62 | 0 | 3.21 | 1.95 |
| 3.85 | 1.96 | 0.83 | 0.59 | 0.52 | 0 | 0.52 | 0 | 0.32 | 0.96 | 0.88 | 0.75 | 0.72 | 0.73 | 0.60 | 0.76 | 1.49 | 1.48 | 2.24 | 1.72 | 3.15 | 1.95 | 0.46 | 0.23 | 0.63 | 0.06 | 0.59 | 0.23 | 1.03 | 0.40 | 3.99 | 0.34 | 0.52 | 0.66 | 0 | 3.18 | 2.50 |
| 3.95 | 1.97 | 0.86 | 0.58 | 1.05 | 0 | 0.82 | 0.08 | 0.23 | 0.91 | 0.92 | 0.81 | 0.88 | 0.78 | 0.77 | 0.79 | 1.43 | 1.79 | 2.16 | 1.71 | 3.21 | 1.98 | 1.09 | 0.11 | 0.71 | 0.08 | 0.42 | 0.54 | 0.83 | 0.49 | 4.28 | 0.44 | 0.90 | 0.99 | 0 | 2.99 | 3.01 |
| 4.05 | 1.35 | 0.86 | 0.52 | 0.89 | 0.10 | 0.83 | 0.03 | 0.37 | 0.81 | 0.98 | 0.90 | 0.99 | 0.80 | 0.81 | 0.83 | 1.65 | 1.25 | 2.08 | 1.51 | 2.56 | 1.99 | 0.21 | 0.15 | 1.20 | 0.13 | 0.55 | 0.42 | 0.94 | 0.29 | 4.18 | 1.04 | 1.07 | 0.99 | 0 | 3.17 | 3.08 |
| 4.15 | 2.20 | 0.87 | 0.57 | 1.64 | 0.10 | 1.14 | 0.22 | 0.31 | 0.78 | 1.04 | 0.99 | 1.06 | 0.86 | 0.98 | 0.89 | 1.63 | 1.18 | 1.55 | 1.22 | 2.20 | 1.97 | 0.90 | 0.05 | 0.99 | 0.12 | 0.51 | 0.20 | 0.55 | 0.25 | 3.62 | 0.69 | 0.80 | 1.16 | 0 | 3.18 | 3.43 |
| 4.25 | 3.12 | 0.82 | 0.58 | 2.04 | 0.28 | 1.28 | 0.17 | 0.37 | 0.82 | 1.12 | 0.85 | 1.22 | 0.92 | 1.07 | 0.95 | 1.70 | 0.82 | 1.20 | 1.42 | 1.55 | 1.97 | 1.72 | 0.10 | 1.00 | 0.14 | 0.52 | 0.28 | 0.95 | 0.43 | 2.94 | 1.13 | 0.83 | 1.38 | 0 | 2.58 | 3.47 |
| 4.35 | 1.99 | 0.84 | 0.67 | 2.39 | 0.27 | 1.41 | 0.18 | 0.35 | 0.81 | 1.23 | 0.93 | 1.22 | 0.89 | 1.14 | 0.98 | 1.50 | 0.94 | 0.99 | 1.04 | 1.39 | 1.79 | 1.17 | 0.32 | 1.58 | 0.27 | 0.48 | 0.18 | 0.86 | 0.25 | 2.36 | 0.63 | 1.00 | 1.22 | 0.05 | 2.43 | 3.07 |
| 4.45 | 3.02 | 0.86 | 0.73 | 2.38 | 0.56 | 1.77 | 0.56 | 0.30 | 0.87 | 1.23 | 0.98 | 1.25 | 0.95 | 1.24 | 1.05 | 1.38 | 0.84 | 0.82 | 1.02 | 1.10 | 1.61 | 3.29 | 0.34 | 1.12 | 0.26 | 0.52 | 0.52 | 0.56 | 0.15 | 2.05 | 1.73 | 0.76 | 1.10 | 0 | 1.77 | 2.93 |
| 4.55 | 2.56 | 0.90 | 0.62 | 2.03 | 0.49 | 1.69 | 0.43 | 0.50 | 0.90 | 1.28 | 0.94 | 1.18 | 1.05 | 1.24 | 1.12 | 1.39 | 0.73 | 0.79 | 0.94 | 0.85 | 1.45 | 2.23 | 0.29 | 1.28 | 0.47 | 0.34 | 0.25 | 0.66 | 0.29 | 1.79 | 1.15 | 1.16 | 1.09 | 0.10 | 1.57 | 2.38 |
| 4.65 | 1.90 | 0.91 | 0.61 | 2.34 | 0.79 | 2.50 | 0.75 | 0.41 | 0.94 | 1.28 | 0.98 | 1.25 | 1.04 | 1.29 | 1.18 | 1.19 | 0.55 | 0.57 | 0.83 | 0.78 | 1.27 | 2.29 | 0.36 | 1.35 | 0.52 | 0.45 | 0.32 | 0.67 | 0.42 | 1.62 | 0.95 | 0.71 | 1.01 | 0.20 | 1.13 | 2.17 |
| 4.75 | 1.90 | 0.89 | 0.76 | 3.00 | 0.38 | 1.79 | 0.72 | 0.41 | 0.97 | 1.31 | 0.98 | 1.25 | 1.07 | 1.28 | 1.23 | 1.25 | 0.58 | 0.73 | 0.74 | 0.70 | 1.23 | 2.66 | 0.49 | 1.71 | 0.62 | 0.64 | 0.30 | 0.87 | 0.61 | 1.11 | 1.14 | 0.87 | 0.94 | 0.19 | 1.08 | 1.64 |
| 4.85 | 3.13 | 0.92 | 0.65 | 2.58 | 0.62 | 2.73 | 0.80 | 0.51 | 0.99 | 1.29 | 0.97 | 1.21 | 1.00 | 1.22 | 1.29 | 1.24 | 0.44 | 0.42 | 0.96 | 0.59 | 1.18 | 2.47 | 0.25 | 1.71 | 1.00 | 0.52 | 0.14 | 0.55 | 0.51 | 1.05 | 1.16 | 0.78 | 1.04 | 0.55 | 1.15 | 1.62 |
| 4.95 | 2.66 | 0.85 | 0.73 | 2.79 | 0.70 | 2.41 | 0.91 | 0.45 | 1.03 | 1.23 | 0.95 | 1.17 | 1.04 | 1.19 | 1.30 | 1.08 | 0.43 | 0.59 | 0.86 | 0.48 | 1.13 | 2.72 | 0.52 | 1.85 | 0.87 | 0.43 | 0.70 | 0.81 | 0.94 | 1.05 | 0.70 | 1.07 | 0.78 | 0.47 | 0.83 | 1.27 |
| 5.05 | 2.08 | 0.94 | 0.64 | 2.56 | 0.40 | 2.28 | 0.94 | 0.53 | 1.05 | 1.11 | 0.99 | 1.12 | 1.05 | 1.16 | 1.30 | 1.03 | 0.61 | 0.50 | 0.85 | 0.55 | 1.06 | 2.08 | 0.77 | 1.91 | 1.11 | 0.43 | 0.74 | 0.81 | 1.04 | 1.13 | 1.01 | 1.06 | 0.79 | 0.84 | 0.84 | 1.31 |
| 5.15 | 2.33 | 0.93 | 0.60 | 2.97 | 0.64 | 2.20 | 1.08 | 0.60 | 1.06 | 1.10 | 1.00 | 1.10 | 1.03 | 1.11 | 1.24 | 1.07 | 0.57 | 0.62 | 0.90 | 0.52 | 0.96 | 2.00 | 0.77 | 1.87 | 0.97 | 0.37 | 0.84 | 0.90 | 1.11 | 0.86 | 1.10 | 0.93 | 0.77 | 0.89 | 0.82 | 1.15 |
| 5.25 | 2.30 | 0.91 | 0.68 | 2.39 | 0.75 | 2.30 | 0.99 | 0.58 | 1.09 | 1.05 | 1.00 | 1.02 | 1.03 | 1.10 | 1.26 | 0.96 | 0.57 | 0.73 | 0.76 | 0.57 | 0.98 | 2.24 | 0.78 | 1.43 | 1.07 | 0.51 | 1.24 | 0.56 | 1.49 | 0.77 | 0.81 | 1.06 | 0.85 | 1.27 | 0.77 | 1.06 |
| 5.35 | 2.27 | 0.96 | 0.60 | 2.36 | 0.54 | 1.61 | 0.96 | 0.55 | 1.07 | 1.00 | 1.01 | 1.03 | 1.01 | 1.05 | 1.19 | 0.93 | 0.58 | 0.66 | 0.79 | 0.64 | 0.94 | 2.33 | 0.84 | 1.53 | 1.25 | 0.53 | 1.25 | 1.05 | 1.65 | 0.92 | 1.08 | 0.88 | 0.84 | 1.53 | 0.73 | 0.94 |
| 5.45 | 1.90 | 1.02 | 0.73 | 2.04 | 0.89 | 1.67 | 0.79 | 0.50 | 1.08 | 0.97 | 1.04 | 1.05 | 1.04 | 1.07 | 1.14 | 0.98 | 0.66 | 0.68 | 0.91 | 0.58 | 0.92 | 2.49 | 0.43 | 1.44 | 1.21 | 0.54 | 1.21 | 0.89 | 1.98 | 1.02 | 1.21 | 1.37 | 0.71 | 1.74 | 0.81 | 1.03 |
| 5.55 | 2.11 | 0.99 | 0.66 | 2.20 | 0.89 | 1.53 | 0.90 | 0.47 | 1.07 | 0.94 | 1.00 | 1.09 | 1.01 | 1.09 | 1.10 | 1.17 | 0.56 | 0.72 | 0.87 | 0.68 | 0.86 | 1.84 | 0.61 | 1.69 | 1.31 | 0.45 | 1.00 | 1.25 | 2.22 | 0.81 | 0.95 | 1.08 | 0.66 | 1.86 | 0.72 | 0.95 |
| 5.65 | 1.77 | 1.02 | 0.66 | 1.96 | 0.53 | 2.07 | 0.79 | 0.48 | 1.06 | 0.96 | 1.11 | 1.08 | 1.09 | 1.08 | 1.05 | 1.06 | 0.53 | 0.74 | 0.68 | 0.65 | 0.92 | 2.26 | 0.75 | 1.64 | 1.44 | 0.45 | 1.07 | 0.89 | 2.20 | 1.11 | 0.97 | 1.13 | 0.70 | 2.08 | 0.79 | 0.89 |
| 5.75 | 1.71 | 1.05 | 0.78 | 2.67 | 0.60 | 1.73 | 0.93 | 0.52 | 1.05 | 0.93 | 1.04 | 1.07 | 1.01 | 1.06 | 1.05 | 1.15 | 0.62 | 0.69 | 0.84 | 0.69 | 0.90 | 2.12 | 0.67 | 1.94 | 1.22 | 0.45 | 1.60 | 0.85 | 2.36 | 1.10 | 1.19 | 1.19 | 0.67 | 2.27 | 0.90 | 0.97 |
| 5.85 | 1.30 | 1.07 | 0.81 | 1.75 | 0.62 | 1.53 | 0.99 | 0.61 | 1.06 | 0.93 | 1.08 | 1.10 | 1.05 | 1.09 | 1.01 | 1.13 | 0.73 | 0.83 | 0.84 | 0.75 | 0.90 | 1.76 | 0.78 | 1.53 | 1.35 | 0.45 | 1.65 | 0.95 | 2.61 | 1.17 | 1.20 | 1.15 | 0.79 | 2.23 | 0.91 | 0.90 |
| 5.95 | 1.55 | 1.06 | 0.66 | 1.86 | 0.65 | 1.57 | 0.79 | 0.63 | 1.04 | 0.91 | 1.05 | 1.07 | 1.07 | 1.08 | 1.02 | 1.00 | 0.60 | 0.85 | 0.82 | 0.70 | 0.97 | 2.22 | 0.77 | 1.81 | 1.11 | 0.50 | 1.89 | 1.35 | 2.26 | 1.24 | 0.92 | 1.04 | 0.93 | 2.08 | 1.02 | 0.90 |

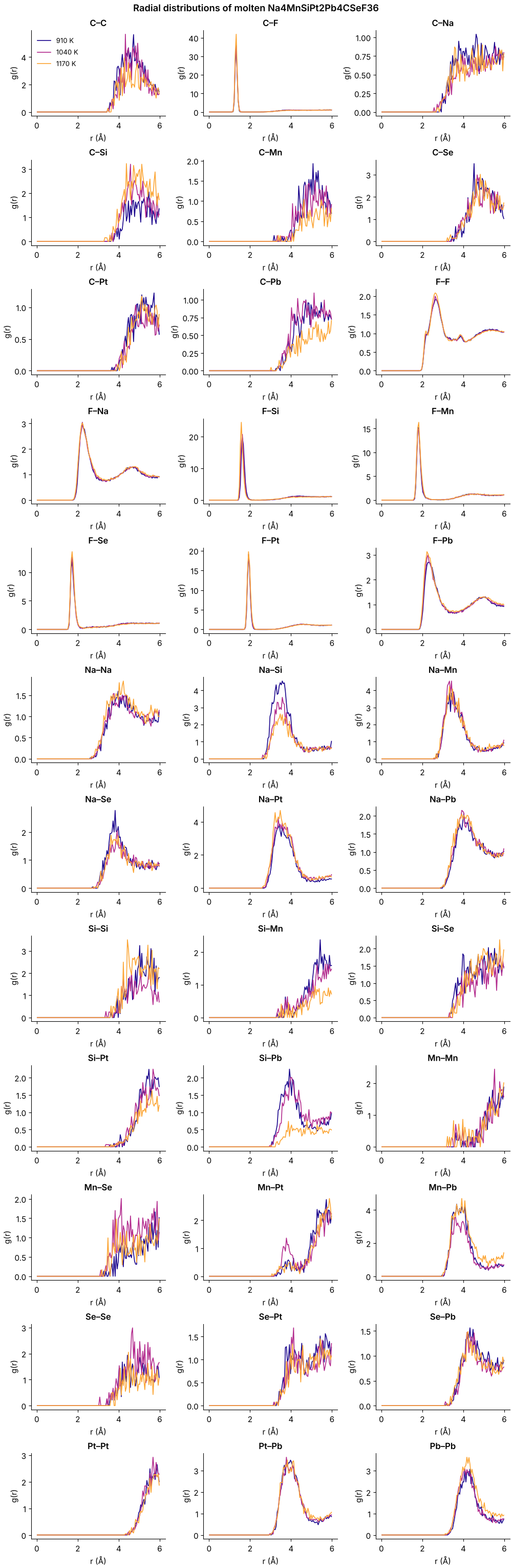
The radial distribution of each pair of elements in molten Na4MnSiPt2Pb4CSeF36, at 910, 1040 and 1170 K.

The number of neighbours is the integral of 4πr²ρ g(r) out to the minimum after the first peak, on the finer steps. A peak under 0.8 doesn't count, and a pair is left out unless g(r), smoothed, then falls to under 1 and under 0.6 of the peak within the range gathered.

| T (K) | Pair | Peak (Å) | Height | Minimum (Å) | Of the second round the first | Of the first round the second |
| --- | --- | --- | --- | --- | --- | --- |
| 910 | C–F | 1.33 | 36.1 | 1.75 | 4.00 | 0.11 |
| 1040 | C–F | 1.33 | 35.1 | 1.70 | 4.00 | 0.11 |
| 1170 | C–F | 1.33 | 41.9 | 1.70 | 4.00 | 0.11 |
| 910 | C–Mn | 5.33 | 1.8 | 5.75 | 0.63 | 0.63 |
| 910 | F–F | 2.68 | 1.9 | 4.15 | 10.71 | 10.71 |
| 1040 | F–F | 2.62 | 2.0 | 4.15 | 10.14 | 10.14 |
| 1170 | F–F | 2.62 | 2.1 | 4.15 | 9.40 | 9.40 |
| 910 | F–Na | 2.23 | 3.0 | 3.40 | 0.78 | 7.00 |
| 1040 | F–Na | 2.23 | 3.0 | 3.40 | 0.74 | 6.67 |
| 1170 | F–Na | 2.23 | 3.0 | 3.45 | 0.73 | 6.54 |
| 910 | F–Si | 1.62 | 19.7 | 2.50 | 0.15 | 5.35 |
| 1040 | F–Si | 1.62 | 20.7 | 2.35 | 0.14 | 4.95 |
| 1170 | F–Si | 1.58 | 24.5 | 2.25 | 0.13 | 4.50 |
| 910 | F–Mn | 1.78 | 15.2 | 2.85 | 0.16 | 5.83 |
| 1040 | F–Mn | 1.83 | 14.9 | 2.75 | 0.16 | 5.75 |
| 1170 | F–Mn | 1.83 | 16.3 | 3.05 | 0.16 | 5.83 |
| 910 | F–Se | 1.73 | 11.9 | 2.30 | 0.12 | 4.25 |
| 1040 | F–Se | 1.73 | 12.6 | 2.30 | 0.12 | 4.15 |
| 1170 | F–Se | 1.73 | 13.6 | 2.35 | 0.12 | 4.23 |
| 910 | F–Pt | 1.93 | 19.1 | 2.55 | 0.33 | 6.00 |
| 1040 | F–Pt | 1.93 | 18.8 | 2.60 | 0.33 | 6.00 |
| 1170 | F–Pt | 1.93 | 19.8 | 2.50 | 0.33 | 6.00 |
| 910 | F–Pb | 2.27 | 2.7 | 3.60 | 0.90 | 8.12 |
| 1040 | F–Pb | 2.27 | 3.0 | 3.60 | 0.86 | 7.71 |
| 1170 | F–Pb | 2.23 | 3.1 | 3.60 | 0.82 | 7.40 |
| 910 | Na–Na | 3.98 | 1.6 | 5.30 | 2.45 | 2.45 |
| 1170 | Na–Na | 4.23 | 1.8 | 5.35 | 2.43 | 2.43 |
| 910 | Na–Si | 3.58 | 4.5 | 5.15 | 0.90 | 3.59 |
| 1040 | Na–Si | 3.58 | 3.6 | 4.70 | 0.57 | 2.26 |
| 1170 | Na–Si | 3.48 | 2.6 | 4.95 | 0.47 | 1.89 |
| 910 | Na–Mn | 3.53 | 3.9 | 4.95 | 0.73 | 2.92 |
| 1040 | Na–Mn | 3.43 | 4.5 | 4.85 | 0.73 | 2.93 |
| 1170 | Na–Mn | 3.33 | 4.2 | 4.90 | 0.65 | 2.61 |
| 910 | Na–Se | 3.83 | 2.8 | 5.85 | 0.85 | 3.42 |
| 1040 | Na–Se | 3.93 | 2.0 | 5.80 | 0.70 | 2.80 |
| 1170 | Na–Se | 3.98 | 1.9 | 5.65 | 0.60 | 2.40 |
| 910 | Na–Pt | 3.43 | 3.9 | 5.20 | 1.66 | 3.33 |
| 1040 | Na–Pt | 3.38 | 4.2 | 5.30 | 1.84 | 3.68 |
| 1170 | Na–Pt | 3.48 | 4.7 | 5.00 | 1.65 | 3.29 |
| 910 | Na–Pb | 4.03 | 2.1 | 5.60 | 3.15 | 3.15 |
| 1040 | Na–Pb | 3.93 | 2.2 | 5.50 | 3.00 | 3.00 |
| 1170 | Na–Pb | 3.93 | 2.0 | 5.60 | 2.90 | 2.90 |
| 910 | Si–Pb | 3.93 | 2.3 | 5.30 | 2.13 | 0.53 |
| 1040 | Si–Pb | 4.03 | 2.0 | 5.05 | 1.84 | 0.46 |
| 1040 | Mn–Pt | 3.78 | 1.4 | 4.45 | 0.28 | 0.14 |
| 910 | Mn–Pb | 3.93 | 4.2 | 5.25 | 3.90 | 0.98 |
| 1040 | Mn–Pb | 3.62 | 3.6 | 5.25 | 3.00 | 0.75 |
| 1170 | Mn–Pb | 3.93 | 4.7 | 5.25 | 3.94 | 0.99 |
| 1040 | Se–Pt | 4.12 | 1.7 | 4.75 | 0.50 | 0.25 |
| 910 | Se–Pb | 4.33 | 1.6 | 5.45 | 2.17 | 0.54 |
| 1040 | Se–Pb | 4.53 | 1.5 | 5.40 | 1.73 | 0.43 |
| 1170 | Se–Pb | 4.23 | 1.5 | 5.65 | 1.88 | 0.47 |
| 910 | Pt–Pb | 3.98 | 3.5 | 5.30 | 3.57 | 1.79 |
| 1040 | Pt–Pb | 3.78 | 3.6 | 5.35 | 3.37 | 1.69 |
| 1170 | Pt–Pb | 3.83 | 3.5 | 5.55 | 3.45 | 1.72 |
| 910 | Pb–Pb | 4.33 | 3.1 | 5.80 | 3.81 | 3.81 |
| 1040 | Pb–Pb | 4.08 | 3.1 | 5.65 | 3.51 | 3.51 |
| 1170 | Pb–Pb | 4.17 | 3.6 | 5.85 | 4.20 | 4.20 |

### Diffusion

The mean squared displacement of C, in Å²:

| Time (ps) | 910 K | 1040 K | 1170 K |
| --- | --- | --- | --- |
| 0.1 | 0.25 | 0.29 | 0.32 |
| 0.2 | 0.85 | 0.97 | 1.12 |
| 0.3 | 1.57 | 1.81 | 2.20 |
| 0.4 | 2.30 | 2.67 | 3.39 |
| 0.7 | 4.20 | 4.95 | 7.00 |
| 1.2 | 6.59 | 8.13 | 12.37 |
| 1.9 | 9.48 | 12.01 | 18.93 |
| 3.1 | 13.99 | 17.32 | 28.38 |
| 5.0 | 20.98 | 25.66 | 41.45 |
| 7.5 | 27.91 | 36.39 | 55.00 |
| 10.0 | 32.64 | 45.43 | 64.06 |
| 12.5 | 36.32 | 51.60 | 70.19 |
| 15.0 | 41.61 | 59.45 | 77.57 |
| 17.5 | 46.07 | 67.46 | 85.80 |
| 20.0 | 48.86 | 80.15 | 91.17 |

The mean squared displacement of F, in Å²:

| Time (ps) | 910 K | 1040 K | 1170 K |
| --- | --- | --- | --- |
| 0.1 | 0.38 | 0.44 | 0.51 |
| 0.2 | 0.93 | 1.10 | 1.30 |
| 0.3 | 1.45 | 1.77 | 2.14 |
| 0.4 | 1.91 | 2.38 | 2.95 |
| 0.7 | 3.00 | 3.83 | 4.93 |
| 1.2 | 4.33 | 5.71 | 7.62 |
| 1.9 | 5.78 | 7.76 | 10.81 |
| 3.1 | 7.79 | 10.61 | 15.30 |
| 5.0 | 10.45 | 14.56 | 21.16 |
| 7.5 | 13.40 | 19.29 | 27.73 |
| 10.0 | 15.81 | 23.55 | 33.91 |
| 12.5 | 17.74 | 27.07 | 39.15 |
| 15.0 | 19.85 | 30.44 | 44.49 |
| 17.5 | 21.95 | 33.55 | 49.50 |
| 20.0 | 23.72 | 36.53 | 53.59 |

The mean squared displacement of Na, in Å²:

| Time (ps) | 910 K | 1040 K | 1170 K |
| --- | --- | --- | --- |
| 0.1 | 0.53 | 0.63 | 0.71 |
| 0.2 | 0.97 | 1.20 | 1.39 |
| 0.3 | 1.31 | 1.65 | 1.94 |
| 0.4 | 1.59 | 2.03 | 2.42 |
| 0.7 | 2.34 | 3.03 | 3.75 |
| 1.2 | 3.38 | 4.52 | 5.75 |
| 1.9 | 4.65 | 6.35 | 8.36 |
| 3.1 | 6.64 | 9.58 | 12.62 |
| 5.0 | 9.52 | 14.48 | 19.19 |
| 7.5 | 13.28 | 20.61 | 27.96 |
| 10.0 | 16.94 | 27.23 | 36.59 |
| 12.5 | 20.36 | 33.92 | 43.75 |
| 15.0 | 24.09 | 40.24 | 50.81 |
| 17.5 | 27.86 | 45.95 | 57.87 |
| 20.0 | 32.40 | 50.16 | 67.28 |

The mean squared displacement of Si, in Å²:

| Time (ps) | 910 K | 1040 K | 1170 K |
| --- | --- | --- | --- |
| 0.1 | 0.16 | 0.20 | 0.24 |
| 0.2 | 0.43 | 0.58 | 0.80 |
| 0.3 | 0.69 | 0.98 | 1.51 |
| 0.4 | 0.90 | 1.36 | 2.26 |
| 0.7 | 1.47 | 2.33 | 4.54 |
| 1.2 | 2.19 | 3.50 | 8.10 |
| 1.9 | 2.91 | 4.83 | 12.41 |
| 3.1 | 3.91 | 6.90 | 19.32 |
| 5.0 | 5.32 | 10.42 | 31.12 |
| 7.5 | 7.49 | 15.28 | 45.33 |
| 10.0 | 9.85 | 19.53 | 58.63 |
| 12.5 | 12.14 | 23.68 | 67.20 |
| 15.0 | 14.76 | 26.65 | 76.39 |
| 17.5 | 17.80 | 28.29 | 85.59 |
| 20.0 | 18.67 | 29.06 | 87.88 |

The mean squared displacement of Mn, in Å²:

| Time (ps) | 910 K | 1040 K | 1170 K |
| --- | --- | --- | --- |
| 0.1 | 0.12 | 0.15 | 0.17 |
| 0.2 | 0.30 | 0.38 | 0.43 |
| 0.3 | 0.43 | 0.58 | 0.66 |
| 0.4 | 0.54 | 0.77 | 0.86 |
| 0.7 | 0.83 | 1.26 | 1.45 |
| 1.2 | 1.21 | 1.92 | 2.37 |
| 1.9 | 1.61 | 2.66 | 3.55 |
| 3.1 | 2.22 | 3.89 | 5.28 |
| 5.0 | 3.07 | 5.76 | 7.74 |
| 7.5 | 4.22 | 7.80 | 11.32 |
| 10.0 | 5.04 | 10.03 | 14.51 |
| 12.5 | 5.87 | 11.72 | 17.61 |
| 15.0 | 6.57 | 13.19 | 20.96 |
| 17.5 | 7.48 | 14.36 | 24.55 |
| 20.0 | 8.76 | 15.43 | 27.40 |

The mean squared displacement of Se, in Å²:

| Time (ps) | 910 K | 1040 K | 1170 K |
| --- | --- | --- | --- |
| 0.1 | 0.15 | 0.18 | 0.18 |
| 0.2 | 0.45 | 0.57 | 0.60 |
| 0.3 | 0.78 | 1.03 | 1.11 |
| 0.4 | 1.09 | 1.51 | 1.65 |
| 0.7 | 1.88 | 2.90 | 3.26 |
| 1.2 | 2.84 | 5.13 | 5.81 |
| 1.9 | 3.99 | 7.96 | 9.16 |
| 3.1 | 5.54 | 12.49 | 14.19 |
| 5.0 | 8.50 | 18.77 | 20.38 |
| 7.5 | 12.73 | 27.82 | 27.55 |
| 10.0 | 16.83 | 36.92 | 36.68 |
| 12.5 | 20.40 | 45.27 | 45.90 |
| 15.0 | 23.77 | 52.14 | 56.33 |
| 17.5 | 26.26 | 60.80 | 64.01 |
| 20.0 | 29.98 | 64.11 | 74.76 |

The mean squared displacement of Pt, in Å²:

| Time (ps) | 910 K | 1040 K | 1170 K |
| --- | --- | --- | --- |
| 0.1 | 0.07 | 0.08 | 0.09 |
| 0.2 | 0.21 | 0.25 | 0.28 |
| 0.3 | 0.36 | 0.44 | 0.51 |
| 0.4 | 0.49 | 0.61 | 0.72 |
| 0.7 | 0.80 | 1.05 | 1.29 |
| 1.2 | 1.16 | 1.63 | 2.10 |
| 1.9 | 1.50 | 2.28 | 3.16 |
| 3.1 | 2.02 | 3.17 | 4.72 |
| 5.0 | 2.75 | 4.47 | 6.68 |
| 7.5 | 3.73 | 6.09 | 9.24 |
| 10.0 | 4.55 | 7.58 | 12.19 |
| 12.5 | 5.37 | 8.86 | 14.82 |
| 15.0 | 6.23 | 10.19 | 17.54 |
| 17.5 | 7.38 | 11.16 | 19.95 |
| 20.0 | 8.65 | 12.86 | 22.20 |

The mean squared displacement of Pb, in Å²:

| Time (ps) | 910 K | 1040 K | 1170 K |
| --- | --- | --- | --- |
| 0.1 | 0.09 | 0.11 | 0.12 |
| 0.2 | 0.27 | 0.32 | 0.36 |
| 0.3 | 0.45 | 0.54 | 0.62 |
| 0.4 | 0.61 | 0.75 | 0.87 |
| 0.7 | 1.01 | 1.33 | 1.59 |
| 1.2 | 1.51 | 2.10 | 2.64 |
| 1.9 | 2.08 | 2.89 | 3.94 |
| 3.1 | 2.98 | 4.23 | 5.92 |
| 5.0 | 4.32 | 6.36 | 8.76 |
| 7.5 | 6.01 | 8.95 | 12.42 |
| 10.0 | 7.53 | 11.60 | 16.20 |
| 12.5 | 8.98 | 14.18 | 19.51 |
| 15.0 | 10.35 | 16.90 | 22.80 |
| 17.5 | 11.93 | 18.98 | 26.63 |
| 20.0 | 13.39 | 21.30 | 29.91 |

D is a sixth of the slope between a tenth and four tenths of the run, with an error from resampling the atoms. The table has it in 10⁻⁵ cm²/s, which is a tenth of an Å²/ps.

| Element | 910 K | 1040 K | 1170 K |
| --- | --- | --- | --- |
| C | 3.07 ± 0.66 | 5.71 ± 1.44 | 5.34 ± 1.13 |
| F | 1.45 ± 0.08 | 2.41 ± 0.16 | 3.60 ± 0.18 |
| Na | 2.50 ± 0.41 | 4.07 ± 0.50 | 5.20 ± 0.49 |
| Si | 1.56 ± 0.51 | 2.12 ± 0.85 | 6.39 ± 1.20 |
| Mn | 0.60 ± 0.14 | 1.08 ± 0.24 | 2.19 ± 0.50 |
| Se | 2.34 ± 0.52 | 5.17 ± 1.62 | 6.09 ± 1.11 |
| Pt | 0.64 ± 0.05 | 0.90 ± 0.09 | 1.75 ± 0.28 |
| Pb | 1.00 ± 0.11 | 1.67 ± 0.16 | 2.34 ± 0.27 |

### Ionic conductivity

If the ions moved independently with their nominal charges, σ would be Σ N q² D / (V kT), which is 16.02 S/cm when q is in e, D in Å²/ps, V in Å³ and kT in eV. At 910 K that is 16.02 × (8 × 4² × 0.3069 + 288 × 1² × 0.1451 + 32 × 1² × 0.2498 + 8 × 4² × 0.1561 + 8 × 4² × 0.0598 + 8 × 4² × 0.2343 + 16 × 4² × 0.0635 + 32 × 2² × 0.0998)/(7342 × 0.0784) = 4.89 S/cm. Ions that are bound in a complex move together and carry less. So the second value uses the growth of the squared total dipole, Σ q r, between 1 and 3 ps, in the place of 6 t Σ N q² D. Its error is from five blocks.

| T (K) | Independent (S/cm) | Dipole's growth over 6 t V (e²/Å ps) | Together (S/cm) |
| --- | --- | --- | --- |
| 910 | 4.89 ± 0.37 | 3.79e-3 ± 1.37e-3 | 0.78 ± 0.28 |
| 1040 | 7.03 ± 0.70 | 4.38e-3 ± 9.23e-4 | 0.78 ± 0.17 |
| 1170 | 8.33 ± 0.51 | 5.01e-3 ± 8.68e-4 | 0.80 ± 0.14 |

### Viscosity

The viscosity is V/kT times the integral of a shear stress's correlation with itself. Five independent shear stresses were followed, each in two halves of the run, and the error is the standard error of those ten. The table has the integral in mPa s against its upper limit.

| Limit (ps) | 910 K | 1040 K | 1170 K |
| --- | --- | --- | --- |
| 0.2 | 1.08 ± 0.04 | 0.79 ± 0.05 | 0.78 ± 0.06 |
| 0.4 | 1.38 ± 0.09 | 0.95 ± 0.08 | 0.93 ± 0.12 |
| 0.6 | 1.65 ± 0.13 | 1.08 ± 0.10 | 1.06 ± 0.16 |
| 0.8 | 1.92 ± 0.18 | 1.14 ± 0.12 | 1.13 ± 0.19 |
| 1.0 | 2.18 ± 0.21 | 1.22 ± 0.12 | 1.21 ± 0.22 |
| 1.2 | 2.40 ± 0.25 | 1.23 ± 0.14 | 1.30 ± 0.24 |
| 1.4 | 2.52 ± 0.29 | 1.24 ± 0.19 | 1.36 ± 0.28 |
| 1.6 | 2.68 ± 0.29 | 1.28 ± 0.20 | 1.39 ± 0.33 |
| 1.8 | 2.85 ± 0.30 | 1.31 ± 0.23 | 1.51 ± 0.37 |
| 2.0 | 2.96 ± 0.33 | 1.32 ± 0.26 | 1.61 ± 0.41 |
| 2.2 | 2.99 ± 0.35 | 1.34 ± 0.29 | 1.72 ± 0.44 |
| 2.4 | 3.06 ± 0.36 | 1.35 ± 0.32 | 1.83 ± 0.48 |
| 2.6 | 3.15 ± 0.39 | 1.40 ± 0.35 | 1.86 ± 0.50 |
| 2.8 | 3.23 ± 0.42 | 1.43 ± 0.37 | 1.91 ± 0.51 |
| 3.0 | 3.30 ± 0.44 | 1.50 ± 0.40 | 1.95 ± 0.51 |
| 3.2 | 3.29 ± 0.48 | 1.48 ± 0.42 | 2.00 ± 0.51 |
| 3.4 | 3.26 ± 0.51 | 1.50 ± 0.44 | 2.00 ± 0.53 |
| 3.6 | 3.27 ± 0.57 | 1.58 ± 0.47 | 1.99 ± 0.55 |
| 3.8 | 3.27 ± 0.59 | 1.64 ± 0.48 | 2.02 ± 0.58 |
| 4.0 | 3.22 ± 0.62 | 1.68 ± 0.49 | 2.11 ± 0.62 |

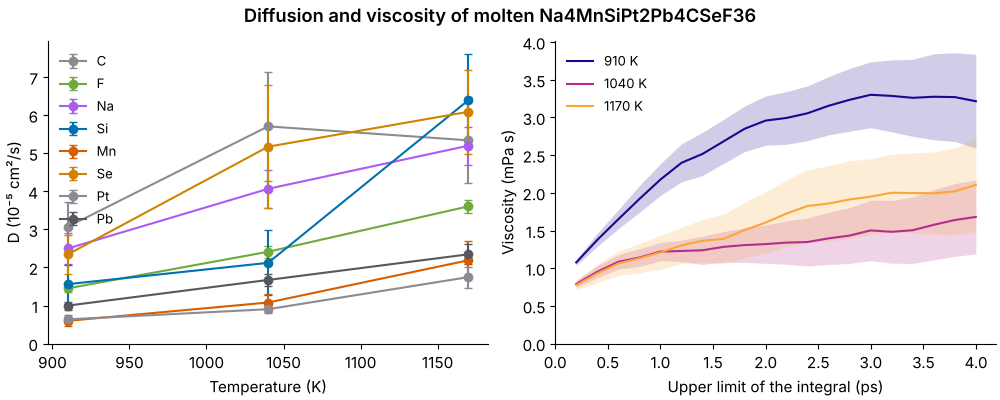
Each element's diffusion coefficient in molten Na4MnSiPt2Pb4CSeF36 against temperature (left), and the Green–Kubo integral of its shear stress with its standard error (right). Its noise grows with the limit, so a viscosity is read from the first stretch that rises by under 15%, if there is one, and leaves out any later drift.

Noise grows with the limit, so the value taken is the mean over the first stretch, from 0.6, 1, 1.4 or 2 ps to twice that, in which the integral rises by under 15%. Half that stretch's change is added to its error in quadrature. Failing such a stretch the last is used, and gives only a lower limit if the rise is larger than the error. At 910 K it is 3.18 ± 0.48 mPa s, from 2 to 4 ps. At 1040 K it is 1.17 ± 0.14 mPa s, from 0.6 to 1.2 ps. At 1170 K it is 1.91 ± 0.57 mPa s, from 2 to 4 ps.

